# Simulated properties of Sr3V5F26, polymorph S4

The nominal charges in Sr3V5F26 are Sr +2, V +4 and F -1. A structure search gave the polymorphs and their orderings their names. “The learned potential” is the interatomic potential of that search. Our DFT code, like VASP, is a plane-wave DFT code. r²SCAN+EpsX is a hybrid whose share of exact exchange is set by the crystal's calculated ε∞. These logs supplement a report on the compound, whose other calculations supply the inputs that aren't derived here.

S4, an ordered state, as relaxed in r²SCAN+rVV10 with no U, in fractional coordinates:
P1; a 5.599, b 8.780, c 10.616, α 108.9, β 94.0, γ 104.5
Sr 0.513 0.766 0.841
Sr 0.303 0.294 0.458
Sr 0.343 0.469 0.096
V 0.919 0.445 0.756
V 0.116 0.060 0.727
V 0.942 0.830 0.174
V 0.734 0.194 0.169
V 0.645 0.710 0.451
F 0.729 0.390 0.865
F 0.554 0.667 0.601
F 0.127 0.686 0.173
F 0.108 0.978 0.333
F 0.277 0.911 0.743
F 0.277 0.219 0.887
F 0.718 0.387 0.143
F 0.922 0.901 0.555
F 0.572 0.060 0.005
F 0.902 0.276 0.340
F 0.465 0.846 0.455
F 0.889 0.657 0.798
F 0.709 0.727 0.274
F 0.731 0.975 0.184
F 0.940 0.216 0.697
F 0.448 0.189 0.247
F 0.201 0.538 0.900
F 0.384 0.516 0.347
F 0.682 0.679 0.033
F 0.040 0.225 0.112
F 0.699 0.378 0.601
F 0.322 0.141 0.628
F 0.090 0.893 0.052
F 0.859 0.592 0.431
F 0.177 0.484 0.659
F 0.856 0.983 0.800
Sr has 7 or 8 F at 2.40–2.73 Å; V has 6 F at 1.73–1.99 Å.
By those neighbours, the Sr polyhedra share corners and edges with one another and form chains; the V polyhedra share corners with one another and form isolated groups. All the bonds between cations and anions together form a three-dimensional network.

A calculation below may use another cell or other axes, or relax the structure again.

## Magnetism of Sr3V5F26, polymorph S4

These runs look for the magnetic ground state. They fix a Hubbard U, try several fillings of the open shells, and go on to compare spin orders where there are any to compare.

Starting structure, polymorph S4, as r²SCAN+rVV10 relaxed it
atoms  volume (Å³ an atom)
34     13.871

Our DFT code, linear response in r²SCAN+U, polymorph S4, in a first state, with U in = V 4.0 eV, cell repeated 2×1×1
Crystal: 68 atoms, lattice volume = 943.261 Å³
V (atom 26 and its equivalents): n₀ = 2.8261, χ₀ = -0.2999 eV⁻¹, χ = -0.1195 eV⁻¹, U = 5.031 eV
V (atom 27 and its equivalents): n₀ = 2.8055, χ₀ = -0.3020 eV⁻¹, χ = -0.1197 eV⁻¹, U = 5.042 eV
V (atom 28 and its equivalents): n₀ = 2.8153, χ₀ = -0.3032 eV⁻¹, χ = -0.1194 eV⁻¹, U = 5.077 eV
V (atom 29 and its equivalents): n₀ = 2.8157, χ₀ = -0.3009 eV⁻¹, χ = -0.1202 eV⁻¹, U = 4.993 eV
V (atom 30 and its equivalents): n₀ = 2.8472, χ₀ = -0.3061 eV⁻¹, χ = -0.1188 eV⁻¹, U = 5.149 eV

Our DFT code, linear response in r²SCAN+U, polymorph S4, in the lowest state of the search below, with U in = V 5.06 eV, cell repeated 2×1×1
Crystal: 68 atoms, lattice volume = 943.261 Å³
V (atom 26 and its equivalents): n₀ = 2.7882, χ₀ = -0.2915 eV⁻¹, χ = -0.1182 eV⁻¹, U = 5.030 eV
V (atom 27 and its equivalents): n₀ = 2.7671, χ₀ = -0.2931 eV⁻¹, χ = -0.1183 eV⁻¹, U = 5.037 eV
V (atom 28 and its equivalents): n₀ = 2.7776, χ₀ = -0.2946 eV⁻¹, χ = -0.1180 eV⁻¹, U = 5.077 eV
V (atom 29 and its equivalents): n₀ = 2.7773, χ₀ = -0.2922 eV⁻¹, χ = -0.1189 eV⁻¹, U = 4.989 eV
V (atom 30 and its equivalents): n₀ = 2.8096, χ₀ = -0.2977 eV⁻¹, χ = -0.1176 eV⁻¹, U = 5.148 eV

U by element, polymorph S4. The U used comes from the state before the last search, as the mean over that element's sites, and the last column is how far it moves when recalculated in that search's lowest state
element  U used (eV)  from             change (eV)
V        5.06         linear response  0.0

Occupation-matrix control in r²SCAN+U, polymorph S4, V with 1 electrons: 5 of 5 starts converged (the shell has 5 high-spin fillings), and the lowest 5 are listed
start            above lowest (eV an ion)  gap (eV)  moments (μB)
↑ xz, ↓ none     0.0000                    3.41      V |m| 0.77 to 0.79
↑ yz, ↓ none     0.0000                    3.41      V |m| 0.77 to 0.79
↑ x2-y2, ↓ none  0.0000                    3.41      V |m| 0.77 to 0.79
↑ z2, ↓ none     0.0000                    3.41      V |m| 0.77 to 0.79
↑ xy, ↓ none     0.0698                    2.96      V |m| 0.77 to 0.79

Our DFT code, U-ramping in r²SCAN+U, polymorph S4 (some columns)
ramp step   1: up U = 0.0000 eV  F+E_penalty+E_count = -46346.00099774 eV  (n_scf = 38, accepted)
ramp step   2: up U = 0.2500 eV  F+E_penalty+E_count = -46345.04260148 eV  (n_scf = 14, accepted)
ramp step   3: up U = 0.5000 eV  F+E_penalty+E_count = -46344.08824485 eV  (n_scf = 14, accepted)
ramp step   4: up U = 1.0000 eV  F+E_penalty+E_count = -46342.19117875 eV  (n_scf = 18, accepted)
ramp step   5: up U = 1.5000 eV  F+E_penalty+E_count = -46340.30924764 eV  (n_scf = 18, accepted)
ramp step   6: up U = 2.2500 eV  F+E_penalty+E_count = -46337.51436261 eV  (n_scf = 21, accepted)
ramp step   7: up U = 3.0000 eV  F+E_penalty+E_count = -46334.75313605 eV  (n_scf = 22, accepted)
ramp step   8: up U = 3.7500 eV  F+E_penalty+E_count = -46332.02593978 eV  (n_scf = 22, accepted)
ramp step   9: up U = 4.5000 eV  F+E_penalty+E_count = -46329.33332689 eV  (n_scf = 23, accepted)
ramp step  10: up U = 5.0600 eV  F+E_penalty+E_count = -46327.34578102 eV  (n_scf = 22, accepted)

The routes to the ground state at that U, polymorph S4. Each is named for its start, which the run is free to leave. The fillings tried have the nominal charge's count of electrons, or one within an electron of it. Where none of them beat the state that the search began with, an element's lowest filling is that state's
route                          E (eV)        gap (eV)  moments (μB)
lowest of all                  -46327.34578  3.414     V +0.77,+0.79,+0.78,+0.79,+0.78
each element's lowest filling  -46327.34578  3.415     V +0.77,+0.79,+0.78,+0.79,+0.78
Our code's search              -46327.34578  3.414     V +0.77,+0.79,+0.78,+0.79,+0.78
U-ramping                      -46327.34578  3.414     V +0.77,+0.79,+0.78,+0.79,+0.78

Unlike fillings after relaxation of the cell and atoms in r²SCAN+U+D4, polymorph S4. The spin orders are calculated on filling 1
state      atoms  volume (Å³ an atom)  space group  E (eV)        gap (eV)  moments (μB)
filling 1  34     14.256               P1           -46328.84752  3.368     V +0.78,+0.80,+0.78,+0.80,+0.79
filling 2  34     14.315               P1           -46328.68092  3.169     V +0.78,+0.80,+0.79,+0.80,+0.79

The same in HSE06+D4, polymorph S4
state      E (eV)        gap (eV)  moments (μB)
filling 1  -46249.52875  3.321     V +0.75,+0.77,+0.75,+0.77,+0.76
filling 2  -46249.39876  3.277     V +0.75,+0.77,+0.76,+0.77,+0.76

The primitive cell to which the supercells and wavevectors below refer, and its spins, polymorph S4
a =   5.6951   0.0004   0.0077  (Å; length 5.695)
b =  -2.2231   8.5267  -0.0216  (Å; length 8.812)
c =  -0.8623  -3.7683   9.9882  (Å; length 10.710)
element  fractional position   moment (μB)
V        0.9194 0.4448 0.7546  +0.78
V        0.1159 0.0611 0.7274  +0.80
V        0.9422 0.8302 0.1742  +0.79
V        0.7339 0.1954 0.1710  +0.80
V        0.6458 0.7089 0.4498  +0.79

Collinear spin orders in r²SCAN+U, polymorph S4: the lowest 14 of 33, each against parallel spins in its own supercell (rows of the matrix on the primitive cell)
supercell    spins       above parallel (meV a primitive cell)  gap (eV)
100/010/002  uuuuuddddd  0.179                                  3.37
100/020/001  uududddudu  0.190                                  3.39
101/011/002  uddudduudu  0.208                                  3.41
100/011/002  uududddudu  0.398                                  3.38
100/010/001  udddd       0.730                                  3.40
100/010/001  uuddu       1.142                                  3.37
101/011/002  ududdduduu  1.275                                  3.42
200/010/001  uddddduuuu  1.389                                  3.40
100/010/001  uuddd       1.541                                  3.37
101/011/002  uddddduuuu  1.608                                  3.41
101/011/002  uuduuddudd  1.846                                  3.43
100/010/001  uduud       1.874                                  3.41
100/010/001  uduuu       1.984                                  3.40
200/010/001  uududddudu  2.046                                  3.43

The order that is called the lowest from here on, polymorph S4
uuuuu in 100/010/001

Our DFT code, HSE06, polymorph S4, the lowest order, run in supercell 100/010/002
Crystal: 68 atoms, lattice volume = 969.395 Å³
Magnetization: 10.0000 μB (282.0000 up, 272.0000 down)
Absolute magnetization: 11.4495 μB (∫|ρ↑−ρ↓|, with the PAW one-centre terms)
E sigma→0 (E₀):  -92493.163765 eV

Our DFT code, HSE06, polymorph S4, a rival (uuuuuddddd in 100/010/002), run in supercell 100/010/002
Crystal: 68 atoms, lattice volume = 969.395 Å³
Magnetization: 0.0000 μB (277.0000 up, 277.0000 down)
Absolute magnetization: 11.4480 μB (∫|ρ↑−ρ↓|, with the PAW one-centre terms)
E sigma→0 (E₀):  -92493.163612 eV

That rival above the lowest order, polymorph S4. It is the closest among the orders that fit one supercell with the lowest, kept their moments before the hybrid and differ from it in the fitted pairs' alignments. The hybrid's difference is rounded to a hundredth of a meV
functional  meV a primitive cell
r²SCAN+U    0.179
HSE06       0.080

Classical Monte Carlo on the fitted couplings, without anisotropy, polymorph S4. Those that aren't determined keep the damped fit's own values. The order parameter m is the root of the spins' share in their strongest wavevector, and the other columns are the largest cell's. χ is from the net moment's mean square with nothing subtracted, so in a cell with a net moment it grows with the cell
T (K)  m, 480 spins  m, 960 spins  m, 3840 spins  C (k_B a spin)  χ (μB/T a spin)  net moment / saturation  wavevector
0.348  0.886         0.878         0.876          1.05            1.18e+03         0.875                    0 0 0
0.462  0.842         0.837         0.830          1.05            800              0.830                    0 0 0
0.613  0.784         0.770         0.764          1.18            511              0.764                    0 0 0
0.813  0.675         0.669         0.652          1.27            280              0.651                    0 0 0
1.08   0.456         0.442         0.366          1.62            67.5             0.365                    0 0 0
1.43   0.259         0.200         0.116          1.03            1.46             0.058                    0 0.125 0
1.9    0.221         0.166         0.093          0.63            0.573            0.041                    0.083 0 0
2.35   0.211         0.154         0.084          0.66            0.282            0.032                    0 0 0.125

Peaks in that Monte Carlo, polymorph S4
spins  peak of m's variance (K)  maximum of smoothed C (K)  its height (k_B a spin)
480    1.1                       1.01                       1.40
960    1.14                      1.01                       1.39
3840   1.1                       1.08                       1.47
peak of m's variance for 8 sets of couplings drawn from the fit's errors, each cooled through half as many temperatures, 480 spins (K): 1.18, 1.03, 0.8, 1.46, 1.15, 0.85, 1.03, 1.15
their standard deviation (K): 0.21
m at the lowest temperature (0.0907 K), from the smallest cell to the largest: 0.972, 0.971, 0.969
the largest cell's strongest wavevector at the 36 temperatures below the peak: 0 0 0 at 36
its highest m there: 0.969

The lowest order after its own relaxation in r²SCAN+U+D4, polymorph S4
state         atoms  volume (Å³ an atom)  space group  E (eV)        gap (eV)  moments (μB)
lowest order  34     14.256               P1           -46328.84752  3.368     V +0.78,+0.80,+0.78,+0.80,+0.79



Our DFT code, the lowest of the runs with spin–orbit coupling, polymorph S4. Fully relativistic potentials give this energy a zero of its own.
r²SCAN+U gives a shell that isn't half full too little orbital moment, in an f shell by several times, so its orbital and total moments here are unreliable
Magnetization: |M| = 4.9981 μB,  M = (-2.9254, +4.0525, -0.0000) μB
E sigma→0 (E₀):  -46308.857541 eV
--- Hubbard shell moments (per corrected site; Tr N in electrons; μ in μ_B) ---
  shell 0 (V): Tr N=2.7782  μ_S=(-0.5949, +0.8242, +0.0000)  μ_L=(+0.0111, -0.0196, +0.0007)  μ=(-0.5838, +0.8046, +0.0007)
  shell 1 (V): Tr N=2.7563  μ_S=(-0.5926, +0.8208, -0.0000)  μ_L=(+0.0141, -0.0197, -0.0006)  μ=(-0.5785, +0.8010, -0.0007)
  shell 2 (V): Tr N=2.7689  μ_S=(-0.5945, +0.8234, +0.0000)  μ_L=(+0.0180, -0.0145, +0.0015)  μ=(-0.5765, +0.8089, +0.0016)
  shell 3 (V): Tr N=2.7653  μ_S=(-0.5906, +0.8181, -0.0000)  μ_L=(+0.0138, -0.0190, +0.0007)  μ=(-0.5768, +0.7992, +0.0006)
  shell 4 (V): Tr N=2.8007  μ_S=(-0.6136, +0.8500, -0.0000)  μ_L=(+0.0128, -0.0166, -0.0002)  μ=(-0.6007, +0.8334, -0.0002)

Our DFT code, high-frequency dielectric tensor by linear response in HSE06, polymorph S4, and the hybrid's share of exact exchange
  2.287   -0.016   -0.000
 -0.016    2.312    0.003
 -0.000    0.003    2.320
3 / trace = 3 / 6.919 = 0.434

On the structure relaxed in r2SCAN+EpsX+D4, polymorph S4 (34 atoms, P1, 13.853 Å³ an atom). The gaps are between the points of a coarse k-mesh, and so are upper limits
method and order              E (eV)        gap (eV)  net moment (μB)  moments (μB)
r2SCAN+EpsX+D4, lowest order  -46314.979    7.554     5.0              V +0.75,+0.77,+0.75,+0.77,+0.76
HSE06+D4, lowest order        -46249.51645  3.319     5.0              V +0.73,+0.75,+0.73,+0.75,+0.74

The lowest order's own cell after that relaxation, and its moments over 0.3 μB, polymorph S4
a =   5.6589   0.0086   0.0083  (Å; length 5.659)
b =  -2.1966   8.4319  -0.0107  (Å; length 8.713)
c =  -0.8611  -3.7162   9.8693  (Å; length 10.581)
element  fractional position   moment (μB)
V        0.9194 0.4456 0.7543  +0.75
V        0.1132 0.0611 0.7279  +0.77
V        0.9430 0.8291 0.1742  +0.75
V        0.7359 0.1958 0.1715  +0.77
V        0.6468 0.7094 0.4497  +0.76

### Limits

An order is the lowest only among the collinear ones that were tried, and on the one state of the open shells that they started from. Any temperature is for classical spins with fitted couplings. For an open f shell that isn't half filled, those leave out the shell's large anisotropy, and the temperature is no prediction.

## Thermal expansion and heat capacity of polymorph S4

The phonons here are calculated in the learned interatomic potential that was used for the structure search.

A harmonic crystal doesn't expand. A real one does because its frequencies change with strain, so that straining it can lower the phonons' free energy at the cost of some elastic energy. Two routes are taken. The first expands to first order about the static structure, which gives every direction. The second finds the least of the free energy over several volumes, which also gives the bulk modulus against temperature, but it keeps the static shape of the cell at each volume. Neither includes the change of frequency that the phonons' own amplitudes bring.

### Polymorph S4

The structure (P1, 34 atoms) was taken from DFT and relaxed again in the learned potential, since phonons need a structure at rest in the forces that are used. Its volume went from 13.871 to 14.036 Å³ per atom, a change of 1.2%, and the furthest that an atom moved within the cell was 0.124 Å. The conventional cell is then a = 5.693, b = 8.755 and c = 10.609 Å, with α = 108.5°, β = 94.8° and γ = 104.7°.

The force constants come from moving each of the 34 atoms of the primitive cell by ±0.02 Å along three axes, in a supercell of 2720 atoms. On a mesh of 10×8×6 wave vectors, which avoids Γ, the frequencies reach 23.96 THz and average 9.05 THz. The lowest is 0.19 THz, so none is imaginary.

The mesh's modes are spread as follows, per atom of the crystal. Each mode is divided among the elements by their shares of its kinetic energy.

| Frequency (THz) | All | F | V | Sr |
| --- | --- | --- | --- | --- |
| 0.00 to 0.80 | 0.0217 | 0.0128 | 0.0040 | 0.0050 |
| 0.80 to 1.60 | 0.1224 | 0.0811 | 0.0182 | 0.0232 |
| 1.60 to 2.40 | 0.2048 | 0.1401 | 0.0291 | 0.0355 |
| 2.40 to 3.20 | 0.1882 | 0.1247 | 0.0239 | 0.0396 |
| 3.20 to 3.99 | 0.2076 | 0.1315 | 0.0192 | 0.0569 |
| 3.99 to 4.79 | 0.1853 | 0.1275 | 0.0127 | 0.0451 |
| 4.79 to 5.59 | 0.1702 | 0.1334 | 0.0103 | 0.0265 |
| 5.59 to 6.39 | 0.1847 | 0.1580 | 0.0128 | 0.0139 |
| 6.39 to 7.19 | 0.1428 | 0.1248 | 0.0112 | 0.0067 |
| 7.19 to 7.99 | 0.0996 | 0.0836 | 0.0134 | 0.0026 |
| 7.99 to 8.79 | 0.2114 | 0.1794 | 0.0292 | 0.0029 |
| 8.79 to 9.59 | 0.2010 | 0.1745 | 0.0242 | 0.0022 |
| 9.59 to 10.38 | 0.1191 | 0.0971 | 0.0202 | 0.0018 |
| 10.38 to 11.18 | 0.1199 | 0.0950 | 0.0238 | 0.0010 |
| 11.18 to 11.98 | 0.0566 | 0.0422 | 0.0139 | 0.0005 |
| 11.98 to 12.78 | 0.0294 | 0.0230 | 0.0062 | 0.0002 |
| 13.58 to 14.38 | 0.0294 | 0.0275 | 0.0018 | 0.0001 |
| 14.38 to 15.18 | 0.0482 | 0.0458 | 0.0024 | 0.0000 |
| 15.18 to 15.98 | 0.0702 | 0.0633 | 0.0068 | 0.0001 |
| 15.98 to 16.77 | 0.0349 | 0.0286 | 0.0063 | 0.0000 |
| 16.77 to 17.57 | 0.0555 | 0.0414 | 0.0141 | 0.0001 |
| 17.57 to 18.37 | 0.0985 | 0.0675 | 0.0309 | 0.0001 |
| 18.37 to 19.17 | 0.0983 | 0.0678 | 0.0303 | 0.0001 |
| 19.17 to 19.97 | 0.0659 | 0.0493 | 0.0165 | 0.0001 |
| 19.97 to 20.77 | 0.0827 | 0.0669 | 0.0157 | 0.0001 |
| 20.77 to 21.57 | 0.0607 | 0.0482 | 0.0124 | 0.0001 |
| 21.57 to 22.37 | 0.0321 | 0.0228 | 0.0093 | 0.0000 |
| 22.37 to 23.16 | 0.0284 | 0.0190 | 0.0094 | 0.0000 |
| 23.16 to 23.96 | 0.0304 | 0.0174 | 0.0130 | 0.0000 |

#### Heat capacity and entropy

With x = hν/kT, a mode adds k·x²eˣ/(eˣ − 1)² to the heat capacity, k[x/(eˣ − 1) − ln(1 − e⁻ˣ)] to the entropy, and hν/2 + kT ln(1 − e⁻ˣ) to the free energy. These are averaged over the mesh, and given per atom. The mean square frequency is 120.36 THz², which corresponds to a Debye temperature of (h/k)·√(5⟨ν²⟩/3) = 680 K.

| T (K) | Free energy (meV) | Energy (meV) | Entropy (k) | Cv (k) | Cv (J/(g K)) |
| --- | --- | --- | --- | --- | --- |
| 0 | 56.15 | 56.15 | 0.0000 | 0.0000 | 0.0000 |
| 30 | 56.04 | 56.39 | 0.1372 | 0.2818 | 0.0788 |
| 40 | 55.88 | 56.70 | 0.2396 | 0.4380 | 0.1224 |
| 50 | 55.62 | 57.15 | 0.3541 | 0.5930 | 0.1657 |
| 75 | 54.53 | 58.82 | 0.6643 | 0.9540 | 0.2666 |
| 100 | 52.76 | 61.22 | 0.9823 | 1.2619 | 0.3527 |
| 125 | 50.30 | 64.22 | 1.2921 | 1.5162 | 0.4237 |
| 150 | 47.20 | 67.72 | 1.5877 | 1.7264 | 0.4825 |
| 200 | 39.16 | 75.90 | 2.1313 | 2.0488 | 0.5726 |
| 250 | 28.92 | 85.24 | 2.6144 | 2.2766 | 0.6362 |
| 300 | 16.71 | 95.42 | 3.0446 | 2.4389 | 0.6816 |
| 350 | 2.75 | 106.19 | 3.4298 | 2.5562 | 0.7144 |
| 400 | −12.79 | 117.40 | 3.7771 | 2.6423 | 0.7384 |
| 450 | −29.75 | 128.93 | 4.0922 | 2.7067 | 0.7564 |
| 500 | −48.02 | 140.70 | 4.3800 | 2.7558 | 0.7702 |
| 600 | −88.01 | 164.77 | 4.8890 | 2.8240 | 0.7892 |
| 700 | −132.08 | 189.31 | 5.3278 | 2.8677 | 0.8014 |
| 800 | −179.68 | 214.15 | 5.7128 | 2.8972 | 0.8097 |
| 900 | −230.41 | 239.21 | 6.0553 | 2.9179 | 0.8155 |
| 1000 | −283.94 | 264.43 | 6.3636 | 2.9330 | 0.8197 |

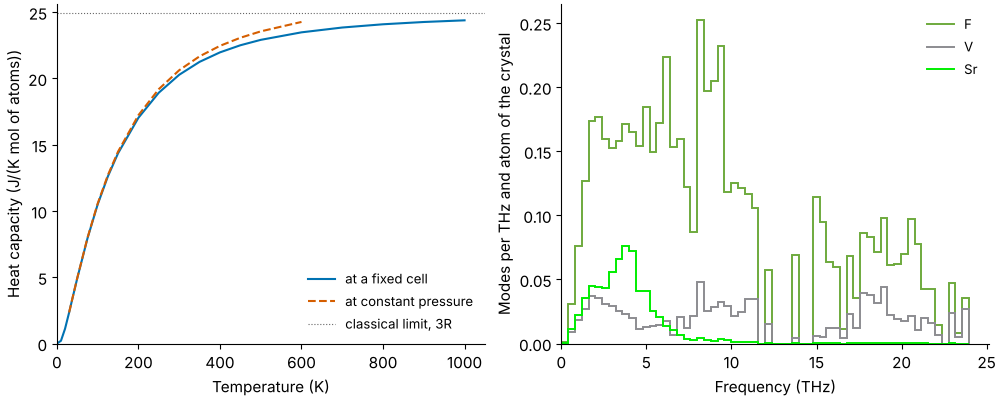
The lattice's heat capacity in S4 (left), and the density of the phonons from which it comes, divided among the elements by their shares of each mode's kinetic energy (right). The curve at constant pressure ends before the strain from warming passes 1.7% in the mean or 3% in one direction.

#### Stiffness

The cell was strained by ±0.6% in each of the six Voigt directions, with shears as engineering strains, and its atoms were relaxed each time. x, y and z are the Cartesian axes in which the conventional cell's unit vectors are a = (1.000, 0.000, 0.000), b = (−0.254, 0.967, 0.000), c = (−0.083, −0.350, 0.933). Stresses are in GPa, and positive in tension.

| Strain | xx | yy | zz | yz | xz | xy | Energy (meV/atom) | Largest shift (Å) |
| --- | --- | --- | --- | --- | --- | --- | --- | --- |
| +xx | 0.248 | 0.215 | 0.162 | 0.000 | 0.047 | −0.031 | 0.067 | 0.035 |
| −xx | −0.256 | −0.219 | −0.170 | 0.000 | −0.043 | 0.031 | 0.067 | 0.034 |
| +yy | 0.212 | 0.386 | 0.161 | −0.017 | −0.010 | −0.007 | 0.102 | 0.033 |
| −yy | −0.227 | −0.392 | −0.161 | 0.014 | 0.014 | 0.004 | 0.103 | 0.035 |
| +zz | 0.160 | 0.161 | 0.480 | 0.023 | 0.041 | −0.001 | 0.130 | 0.024 |
| −zz | −0.170 | −0.163 | −0.491 | −0.027 | −0.041 | −0.002 | 0.129 | 0.027 |
| +yz | −0.001 | −0.016 | 0.024 | 0.090 | 0.004 | −0.031 | 0.024 | 0.019 |
| −yz | −0.001 | 0.015 | −0.025 | −0.093 | −0.002 | 0.029 | 0.024 | 0.018 |
| +xz | 0.042 | −0.011 | 0.037 | 0.003 | 0.106 | −0.015 | 0.031 | 0.017 |
| −xz | −0.050 | 0.010 | −0.041 | −0.004 | −0.102 | 0.013 | 0.028 | 0.017 |
| +xy | −0.036 | −0.007 | 0.000 | −0.032 | −0.011 | 0.174 | 0.046 | 0.017 |
| −xy | 0.028 | 0.005 | −0.001 | 0.029 | 0.015 | −0.180 | 0.050 | 0.015 |

Each column of the stiffness is the difference between two such stresses over 0.012. So C₁₁ = (0.248 − (−0.256))/0.012 = 42.0 GPa. Making the matrix symmetric and giving it the relaxed structure's symmetry changes no entry by more than 0.3 GPa.

| C (GPa) | xx | yy | zz | yz | xz | xy |
| --- | --- | --- | --- | --- | --- | --- |
| xx | 42.0 | 36.4 | 27.6 | 0.0 | 7.6 | −5.2 |
| yy | 36.4 | 64.8 | 26.9 | −2.6 | −1.9 | −1.0 |
| zz | 27.6 | 26.9 | 80.9 | 4.2 | 6.7 | 0.1 |
| yz | 0.0 | −2.6 | 4.2 | 15.3 | 0.5 | −5.1 |
| xz | 7.6 | −1.9 | 6.7 | 0.5 | 17.3 | −2.2 |
| xy | −5.2 | −1.0 | 0.1 | −5.1 | −2.2 | 29.4 |

Its least eigenvalue is 8.8 GPa, so it resists every strain. Its inverse is the compliance S, and one over the sum of S's upper left nine entries is the static bulk modulus under even pressure, 35.4 GPa.

#### Grüneisen parameters

The force constants were calculated again in each of the twelve strained cells. A mode with eigenvector e and angular frequency ω then has γᵢ = −⟨e|∂D/∂εᵢ|e⟩/(2ω²) = −∂ln ω/∂εᵢ, where D is the dynamical matrix, and its volume parameter is the mean of γ along x, y and z. The optical modes at Γ are these. Modes within 0.005 THz share their mean. No separate long-range electric term is added to the phonons, so the splitting of longitudinal from transverse optical modes is missing at Γ and rough near it.

| Mode | THz | Mostly | γ xx | γ yy | γ zz | γ volume |
| --- | --- | --- | --- | --- | --- | --- |
| 4 | 1.01 | F 80% | −4.39 | −7.25 | −2.93 | −4.86 |
| 5 | 1.40 | F 68% | 0.70 | 1.28 | 0.08 | 0.69 |
| 6 | 1.62 | F 69% | 0.83 | 4.40 | 2.62 | 2.62 |
| 7 | 1.70 | F 87% | −0.01 | 3.04 | −1.25 | 0.59 |
| 8 | 1.84 | F 82% | 1.78 | 1.72 | −0.52 | 0.99 |
| 9 | 2.07 | F 61% | 2.37 | 1.70 | 2.35 | 2.14 |
| 10 | 2.20 | F 81% | 1.86 | 1.87 | 1.44 | 1.72 |
| 11 | 2.24 | F 80% | 0.76 | 0.83 | 0.05 | 0.55 |
| 12 | 2.37 | F 53% | 2.01 | 3.55 | 1.86 | 2.47 |
| 13 | 2.51 | F 78% | 1.04 | 0.69 | 2.26 | 1.33 |
| 14 | 2.66 | F 65% | −0.06 | 0.51 | 1.33 | 0.59 |
| 15 | 2.79 | F 67% | 0.92 | 1.64 | 0.78 | 1.12 |
| 16 | 2.84 | F 61% | 1.21 | 2.40 | 2.72 | 2.11 |
| 17 | 2.92 | F 66% | 1.14 | 2.05 | 2.16 | 1.78 |
| 18 | 3.16 | F 74% | 1.68 | 2.12 | 2.43 | 2.08 |
| 19 | 3.24 | Sr 51% | 1.35 | 1.15 | 0.97 | 1.16 |
| 20 | 3.31 | F 76% | 2.42 | 1.51 | 1.50 | 1.81 |
| 21 | 3.54 | F 58% | 1.44 | 2.21 | 2.02 | 1.89 |
| 22 | 3.66 | F 59% | 0.64 | 1.30 | 0.54 | 0.83 |
| 23 | 3.72 | F 66% | 0.79 | 1.47 | 1.58 | 1.28 |
| 24 | 3.86 | F 62% | 1.06 | 1.96 | 2.88 | 1.96 |
| 25 | 3.92 | F 55% | 0.60 | 3.04 | 0.77 | 1.47 |
| 26 | 4.07 | F 60% | 1.34 | 1.53 | 1.87 | 1.58 |
| 27 | 4.18 | F 68% | 1.15 | 1.73 | 1.85 | 1.58 |
| 28 | 4.19 | F 52% | 0.97 | 1.26 | 1.61 | 1.28 |
| 29 | 4.23 | F 68% | 0.72 | 1.17 | 1.05 | 0.98 |
| 30 | 4.49 | F 75% | 1.01 | 1.37 | 1.98 | 1.45 |
| 31 | 4.64 | F 83% | 0.82 | 0.96 | 1.12 | 0.97 |
| 32 | 4.75 | F 88% | 1.12 | 1.68 | 1.57 | 1.46 |
| 33 | 4.89 | F 83% | 0.34 | 1.77 | 0.92 | 1.01 |
| 34 | 4.99 | F 81% | 1.30 | 1.37 | 1.28 | 1.32 |
| 35 | 5.12 | F 74% | 1.57 | 0.55 | 1.71 | 1.28 |
| 36 | 5.22 | F 70% | 1.30 | 0.99 | 1.24 | 1.18 |
| 37 | 5.49 | F 85% | 0.49 | 0.45 | 1.79 | 0.91 |
| 38 | 5.54 | F 81% | 0.81 | 0.80 | 1.07 | 0.89 |
| 39 | 5.79 | F 92% | 0.91 | 0.26 | 0.36 | 0.51 |
| 40 | 5.85 | F 86% | 0.67 | 0.81 | 1.07 | 0.85 |
| 41 | 5.94 | F 77% | 0.89 | 0.61 | 1.30 | 0.93 |
| 42 | 6.09 | F 86% | 0.28 | 0.75 | 1.06 | 0.69 |
| 43 | 6.13 | F 89% | 0.51 | 0.65 | 1.18 | 0.78 |
| 44 | 6.31 | F 85% | 0.85 | 0.43 | 0.90 | 0.73 |
| 45 | 6.56 | F 87% | 0.77 | 1.12 | 0.95 | 0.95 |
| 46 | 6.66 | F 95% | 0.54 | 0.68 | 0.86 | 0.69 |
| 47 | 6.85 | F 79% | 0.73 | 0.88 | 1.81 | 1.14 |
| 48 | 7.18 | F 88% | 0.46 | 0.94 | 1.10 | 0.84 |
| 49 | 7.26 | F 92% | 0.55 | 0.70 | 0.78 | 0.68 |
| 50 | 7.32 | F 90% | 0.36 | 0.64 | 0.97 | 0.66 |
| 51 | 7.58 | F 86% | 0.32 | 0.45 | 0.36 | 0.38 |
| 52 | 7.91 | F 75% | 0.29 | 0.70 | 0.54 | 0.51 |
| 53 | 8.01 | F 76% | 0.19 | 0.08 | 0.08 | 0.12 |
| 54 | 8.21 | F 85% | 0.39 | 0.04 | 0.29 | 0.24 |
| 55 | 8.26 | F 87% | 0.24 | 0.72 | 0.26 | 0.41 |
| 56 | 8.32 | F 83% | 0.82 | 0.23 | 0.15 | 0.40 |
| 57 | 8.42 | F 82% | 0.32 | 0.45 | 0.19 | 0.32 |
| 58 | 8.47 | F 85% | 0.32 | 0.07 | 0.56 | 0.31 |
| 59 | 8.65 | F 89% | 0.23 | 0.31 | 0.02 | 0.19 |
| 60 | 8.88 | F 92% | 0.21 | 0.33 | 0.28 | 0.27 |
| 61 | 8.98 | F 90% | 0.24 | 0.46 | 0.26 | 0.32 |
| 62 | 9.08 | F 85% | 0.31 | 0.92 | 0.12 | 0.45 |
| 63 | 9.17 | F 83% | 0.37 | 0.51 | 0.49 | 0.46 |
| 64 | 9.28 | F 88% | 0.84 | 0.48 | 0.69 | 0.67 |
| 65 | 9.31 | F 91% | 0.28 | 0.28 | 0.59 | 0.38 |
| 66 | 9.52 | F 77% | 0.31 | 0.62 | 0.67 | 0.53 |
| 67 | 9.60 | F 74% | 0.73 | 0.75 | 0.11 | 0.53 |
| 68 | 9.94 | F 81% | 0.29 | 0.87 | 0.95 | 0.70 |
| 69 | 10.07 | F 91% | 0.08 | 0.83 | 0.26 | 0.39 |
| 70 | 10.26 | F 79% | 0.38 | 0.35 | 0.21 | 0.31 |
| 71 | 10.45 | F 83% | 0.08 | 0.33 | 0.00 | 0.14 |
| 72 | 10.54 | F 77% | 0.28 | 0.52 | 0.32 | 0.37 |
| 73 | 10.80 | F 73% | 0.56 | 0.60 | 1.05 | 0.74 |
| 74 | 10.90 | F 79% | 0.74 | 0.83 | 0.43 | 0.67 |
| 75 | 11.20 | F 75% | 0.76 | 0.87 | 0.47 | 0.70 |
| 76 | 11.22 | F 80% | 0.77 | 1.64 | 0.35 | 0.92 |
| 77 | 12.12 | F 75% | 0.76 | 1.34 | 1.27 | 1.12 |
| 78 | 13.86 | F 94% | 0.74 | 0.32 | 0.83 | 0.63 |
| 79 | 14.86 | F 96% | 0.38 | 0.52 | 0.74 | 0.55 |
| 80 | 15.07 | F 94% | 0.91 | 0.98 | 0.46 | 0.78 |
| 81 | 15.43 | F 97% | 0.65 | 0.54 | 0.63 | 0.60 |
| 82 | 15.83 | F 82% | 0.46 | 0.80 | 1.16 | 0.81 |
| 83 | 16.09 | F 85% | 0.38 | 0.42 | 0.30 | 0.37 |
| 84 | 16.82 | F 74% | 0.40 | 0.60 | 0.81 | 0.60 |
| 85 | 16.89 | F 71% | 0.37 | 0.44 | 0.75 | 0.52 |
| 86 | 17.54 | F 61% | 0.76 | 0.42 | 0.49 | 0.56 |
| 87 | 17.59 | F 71% | 0.45 | 0.72 | 0.59 | 0.59 |
| 88 | 17.84 | F 72% | 0.28 | 0.42 | 0.48 | 0.39 |
| 89 | 18.15 | F 69% | 0.31 | 0.42 | 0.46 | 0.40 |
| 90 | 18.55 | F 73% | 0.63 | 0.64 | 0.72 | 0.66 |
| 91 | 18.73 | F 66% | 0.47 | 0.52 | 0.63 | 0.54 |
| 92 | 18.94 | F 68% | 0.36 | 0.13 | 0.55 | 0.35 |
| 93 | 19.08 | F 72% | 0.14 | 0.47 | 0.49 | 0.37 |
| 94 | 19.62 | F 66% | 0.45 | 0.23 | 0.25 | 0.31 |
| 95 | 20.12 | F 88% | 0.24 | 0.33 | 0.50 | 0.36 |
| 96 | 20.46 | F 82% | 0.31 | 0.43 | 0.39 | 0.37 |
| 97 | 20.58 | F 81% | 0.16 | 0.26 | 0.29 | 0.24 |
| 98 | 20.83 | F 98% | 0.08 | 0.27 | 0.24 | 0.20 |
| 99 | 21.35 | F 78% | 0.07 | 0.37 | 0.19 | 0.21 |
| 100 | 22.19 | F 66% | 0.20 | 0.70 | 0.02 | 0.31 |
| 101 | 23.03 | F 64% | 0.16 | 0.35 | 0.17 | 0.23 |
| 102 | 23.28 | F 58% | −0.07 | 0.17 | −0.03 | 0.02 |

Over the whole mesh, with the branches numbered by frequency at each wave vector:

| Branch | Range (THz) | Mean γ | Its standard deviation | Heat capacity at 300 K (k) | Mostly |
| --- | --- | --- | --- | --- | --- |
| 1 | 0.19 to 1.07 | −2.67 | 2.53 | 0.999 | F 62% |
| 2 | 0.31 to 1.28 | −0.73 | 1.29 | 0.998 | F 63% |
| 3 | 0.55 to 1.43 | −0.37 | 1.02 | 0.997 | F 67% |
| 4 | 1.00 to 1.56 | 0.32 | 1.08 | 0.996 | F 66% |
| 5 | 1.37 to 1.68 | 0.61 | 0.73 | 0.995 | F 67% |
| 6 | 1.56 to 1.83 | 1.05 | 0.69 | 0.994 | F 66% |
| 7 | 1.64 to 1.90 | 1.13 | 0.58 | 0.993 | F 69% |
| 8 | 1.77 to 2.00 | 1.22 | 0.56 | 0.992 | F 70% |
| 9 | 1.90 to 2.13 | 1.24 | 0.52 | 0.991 | F 67% |
| 10 | 1.98 to 2.23 | 1.25 | 0.39 | 0.990 | F 68% |
| 11 | 2.13 to 2.34 | 1.17 | 0.41 | 0.989 | F 70% |
| 12 | 2.22 to 2.47 | 1.19 | 0.38 | 0.988 | F 71% |
| 13 | 2.35 to 2.57 | 1.30 | 0.38 | 0.987 | F 69% |
| 14 | 2.50 to 2.68 | 1.40 | 0.27 | 0.986 | F 69% |
| 15 | 2.61 to 2.85 | 1.43 | 0.27 | 0.984 | F 67% |
| 16 | 2.74 to 2.97 | 1.49 | 0.27 | 0.983 | F 64% |
| 17 | 2.86 to 3.11 | 1.60 | 0.24 | 0.981 | F 65% |
| 18 | 2.95 to 3.20 | 1.67 | 0.30 | 0.980 | F 64% |
| 19 | 3.10 to 3.36 | 1.61 | 0.30 | 0.978 | F 64% |
| 20 | 3.23 to 3.47 | 1.55 | 0.28 | 0.976 | F 63% |
| 21 | 3.38 to 3.57 | 1.54 | 0.23 | 0.975 | F 62% |
| 22 | 3.48 to 3.68 | 1.46 | 0.29 | 0.973 | F 64% |
| 23 | 3.57 to 3.79 | 1.53 | 0.25 | 0.972 | F 63% |
| 24 | 3.67 to 3.91 | 1.49 | 0.22 | 0.970 | F 63% |
| 25 | 3.78 to 4.04 | 1.50 | 0.26 | 0.968 | F 63% |
| 26 | 3.91 to 4.12 | 1.40 | 0.27 | 0.966 | F 65% |
| 27 | 4.00 to 4.22 | 1.43 | 0.28 | 0.965 | F 64% |
| 28 | 4.09 to 4.32 | 1.54 | 0.26 | 0.963 | F 63% |
| 29 | 4.26 to 4.47 | 1.36 | 0.25 | 0.960 | F 66% |
| 30 | 4.39 to 4.59 | 1.29 | 0.16 | 0.958 | F 67% |
| 31 | 4.55 to 4.78 | 1.13 | 0.15 | 0.955 | F 80% |
| 32 | 4.63 to 4.87 | 1.37 | 0.17 | 0.953 | F 79% |
| 33 | 4.80 to 4.97 | 1.08 | 0.16 | 0.951 | F 77% |
| 34 | 4.93 to 5.11 | 1.04 | 0.19 | 0.948 | F 80% |
| 35 | 5.05 to 5.25 | 1.24 | 0.16 | 0.945 | F 74% |
| 36 | 5.18 to 5.39 | 1.33 | 0.12 | 0.942 | F 75% |
| 37 | 5.37 to 5.56 | 0.84 | 0.09 | 0.939 | F 83% |
| 38 | 5.50 to 5.70 | 0.83 | 0.11 | 0.936 | F 84% |
| 39 | 5.53 to 5.88 | 0.87 | 0.17 | 0.933 | F 84% |
| 40 | 5.73 to 5.96 | 0.82 | 0.13 | 0.930 | F 82% |
| 41 | 5.94 to 6.13 | 0.85 | 0.08 | 0.926 | F 85% |
| 42 | 6.02 to 6.20 | 0.75 | 0.13 | 0.924 | F 87% |
| 43 | 6.13 to 6.32 | 0.67 | 0.11 | 0.921 | F 89% |
| 44 | 6.27 to 6.44 | 0.67 | 0.12 | 0.918 | F 90% |
| 45 | 6.44 to 6.60 | 1.00 | 0.10 | 0.914 | F 90% |
| 46 | 6.56 to 6.78 | 0.93 | 0.09 | 0.910 | F 89% |
| 47 | 6.84 to 7.00 | 0.65 | 0.20 | 0.904 | F 83% |
| 48 | 7.00 to 7.18 | 0.91 | 0.18 | 0.899 | F 85% |
| 49 | 7.13 to 7.25 | 0.71 | 0.17 | 0.897 | F 89% |
| 50 | 7.21 to 7.37 | 0.68 | 0.09 | 0.894 | F 90% |
| 51 | 7.49 to 7.71 | 0.43 | 0.02 | 0.885 | F 86% |
| 52 | 7.83 to 8.01 | 0.47 | 0.08 | 0.876 | F 73% |
| 53 | 7.99 to 8.18 | 0.23 | 0.08 | 0.872 | F 80% |
| 54 | 8.06 to 8.25 | 0.32 | 0.08 | 0.869 | F 83% |
| 55 | 8.12 to 8.32 | 0.35 | 0.06 | 0.868 | F 83% |
| 56 | 8.27 to 8.42 | 0.33 | 0.07 | 0.864 | F 85% |
| 57 | 8.37 to 8.48 | 0.30 | 0.10 | 0.862 | F 86% |
| 58 | 8.44 to 8.63 | 0.35 | 0.11 | 0.859 | F 86% |
| 59 | 8.59 to 8.75 | 0.35 | 0.07 | 0.854 | F 90% |
| 60 | 8.76 to 8.89 | 0.28 | 0.06 | 0.850 | F 89% |
| 61 | 8.83 to 9.04 | 0.33 | 0.08 | 0.846 | F 86% |
| 62 | 9.06 to 9.13 | 0.49 | 0.11 | 0.841 | F 86% |
| 63 | 9.12 to 9.26 | 0.53 | 0.09 | 0.838 | F 89% |
| 64 | 9.22 to 9.35 | 0.55 | 0.09 | 0.835 | F 89% |
| 65 | 9.32 to 9.45 | 0.48 | 0.05 | 0.832 | F 86% |
| 66 | 9.42 to 9.60 | 0.49 | 0.06 | 0.827 | F 82% |
| 67 | 9.58 to 9.83 | 0.52 | 0.04 | 0.821 | F 79% |
| 68 | 9.82 to 9.99 | 0.55 | 0.06 | 0.814 | F 78% |
| 69 | 10.02 to 10.18 | 0.43 | 0.03 | 0.809 | F 89% |
| 70 | 10.22 to 10.31 | 0.32 | 0.02 | 0.803 | F 80% |
| 71 | 10.43 to 10.53 | 0.16 | 0.06 | 0.795 | F 85% |
| 72 | 10.53 to 10.68 | 0.42 | 0.07 | 0.791 | F 79% |
| 73 | 10.80 to 10.94 | 0.72 | 0.02 | 0.783 | F 74% |
| 74 | 10.90 to 11.09 | 0.74 | 0.06 | 0.777 | F 79% |
| 75 | 11.16 to 11.35 | 0.78 | 0.04 | 0.769 | F 75% |
| 76 | 11.22 to 11.53 | 0.76 | 0.06 | 0.765 | F 74% |
| 77 | 12.10 to 12.21 | 1.15 | 0.02 | 0.736 | F 78% |
| 78 | 13.83 to 13.91 | 0.66 | 0.01 | 0.674 | F 94% |
| 79 | 14.84 to 14.97 | 0.60 | 0.04 | 0.636 | F 96% |
| 80 | 15.06 to 15.32 | 0.69 | 0.05 | 0.626 | F 94% |
| 81 | 15.36 to 15.56 | 0.56 | 0.04 | 0.615 | F 95% |
| 82 | 15.71 to 16.02 | 0.75 | 0.06 | 0.602 | F 84% |
| 83 | 15.94 to 16.32 | 0.48 | 0.05 | 0.593 | F 83% |
| 84 | 16.70 to 17.18 | 0.54 | 0.03 | 0.563 | F 75% |
| 85 | 16.85 to 17.57 | 0.51 | 0.02 | 0.552 | F 75% |
| 86 | 17.44 to 17.91 | 0.51 | 0.06 | 0.533 | F 67% |
| 87 | 17.59 to 18.11 | 0.51 | 0.07 | 0.527 | F 70% |
| 88 | 17.84 to 18.39 | 0.45 | 0.05 | 0.518 | F 68% |
| 89 | 18.16 to 18.66 | 0.51 | 0.05 | 0.509 | F 69% |
| 90 | 18.49 to 18.85 | 0.50 | 0.05 | 0.499 | F 69% |
| 91 | 18.70 to 19.05 | 0.47 | 0.07 | 0.491 | F 69% |
| 92 | 18.93 to 19.29 | 0.43 | 0.05 | 0.484 | F 69% |
| 93 | 19.12 to 19.70 | 0.42 | 0.03 | 0.472 | F 74% |
| 94 | 19.56 to 20.03 | 0.38 | 0.03 | 0.461 | F 76% |
| 95 | 19.87 to 20.34 | 0.33 | 0.04 | 0.449 | F 79% |
| 96 | 20.23 to 20.52 | 0.30 | 0.03 | 0.440 | F 82% |
| 97 | 20.49 to 20.85 | 0.30 | 0.06 | 0.432 | F 83% |
| 98 | 20.83 to 21.27 | 0.22 | 0.04 | 0.424 | F 89% |
| 99 | 21.10 to 21.73 | 0.27 | 0.04 | 0.409 | F 67% |
| 100 | 21.84 to 22.19 | 0.24 | 0.02 | 0.391 | F 71% |
| 101 | 22.88 to 23.21 | 0.27 | 0.04 | 0.359 | F 67% |
| 102 | 23.31 to 23.96 | 0.00 | 0.05 | 0.338 | F 57% |

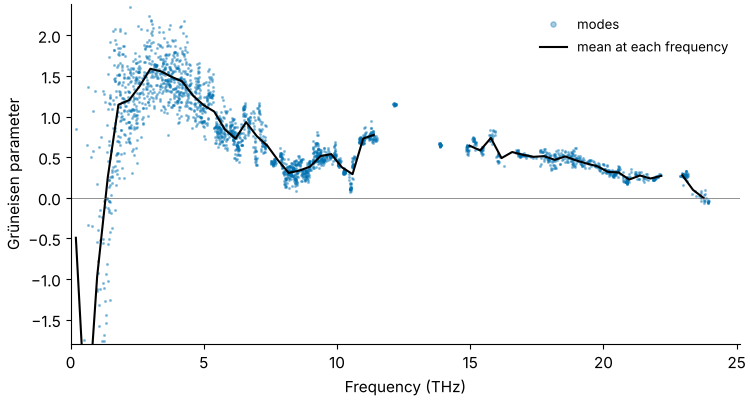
The volume Grüneisen parameters of 2,500 modes of S4 picked at random from the mesh, of which 23 lie outside the plot. A positive one softens as the crystal swells. Modes with a negative one hold 3.6% of the heat capacity at 300 K.

#### Expansion to first order

Warming at a fixed cell builds up a thermal pressure, positive in compression, whose slope with temperature is Σ c·γᵢ/V over the modes, where c is a mode's heat capacity. Letting the cell yield turns that into α = S·Σ c·γ/V. At 300 K, Cv = 2.4389 k per atom and V = 14.036 Å³ per atom, so Cv/V = 2.3990 MPa/K.

| Direction | γ, weighted by heat capacity | Thermal pressure's slope (MPa/K) | α (10⁻⁶/K) |
| --- | --- | --- | --- |
| xx | 0.605 | 1.451 | −1.53 |
| yy | 0.909 | 2.180 | 33.35 |
| zz | 0.825 | 1.978 | 9.60 |
| yz | 0.198 | 0.476 | 42.89 |
| xz | 0.157 | 0.376 | 24.70 |
| xy | 0.232 | 0.557 | 28.99 |

The first three add up to a volume coefficient of 41.4×10⁻⁶/K, and the shears are engineering strains. The tensor's principal values are −9.5, −1.6, 52.5×10⁻⁶/K. Zero-point motion alone swells the static cell by 0.88% in volume. The heat capacity at constant pressure adds T·V·α·C·α, which is 0.0413 k per atom at 300 K.

| T (K) | γ = αBV/Cv | α along a (10⁻⁶/K) | along b | along c | α volume | Volume over the static one (%) | Cp (J/(K mol of atoms)) |
| --- | --- | --- | --- | --- | --- | --- | --- |
| 30 | 0.047 | −9.22 | 6.54 | −12.73 | 0.37 | 0.874 | 2.350 |
| 40 | 0.355 | −9.79 | 9.26 | −13.05 | 4.32 | 0.876 | 3.654 |
| 50 | 0.512 | −9.53 | 11.36 | −12.51 | 8.43 | 0.883 | 4.949 |
| 75 | 0.649 | −7.79 | 14.81 | −10.32 | 17.20 | 0.915 | 7.971 |
| 100 | 0.670 | −6.15 | 17.04 | −8.41 | 23.50 | 0.967 | 10.557 |
| 125 | 0.666 | −4.94 | 18.71 | −6.97 | 28.06 | 1.032 | 12.701 |
| 150 | 0.657 | −4.03 | 20.01 | −5.88 | 31.49 | 1.106 | 14.481 |
| 200 | 0.637 | −2.79 | 21.89 | −4.35 | 36.27 | 1.276 | 17.230 |
| 250 | 0.622 | −2.02 | 23.14 | −3.34 | 39.35 | 1.466 | 19.197 |
| 300 | 0.611 | −1.53 | 24.00 | −2.65 | 41.42 | 1.668 | 20.622 |
| 350 | 0.604 | −1.19 | 24.61 | −2.17 | 42.86 | 1.879 | 21.671 |
| 400 | 0.598 | −0.96 | 25.05 | −1.82 | 43.89 | 2.096 | 22.461 |
| 450 | 0.594 | −0.79 | 25.37 | −1.57 | 44.64 | 2.318 | 23.071 |
| 500 | 0.591 | −0.67 | 25.62 | −1.37 | 45.21 | 2.542 | 23.553 |
| 600 | 0.586 | −0.51 | 25.96 | −1.11 | 45.99 | 2.999 | 24.265 |

Under 30 K the mesh is too coarse for the few modes that count. By 700 K the strain from warming has passed 1.7% in the mean or 3% in one direction, and a theory of first order gives no value.

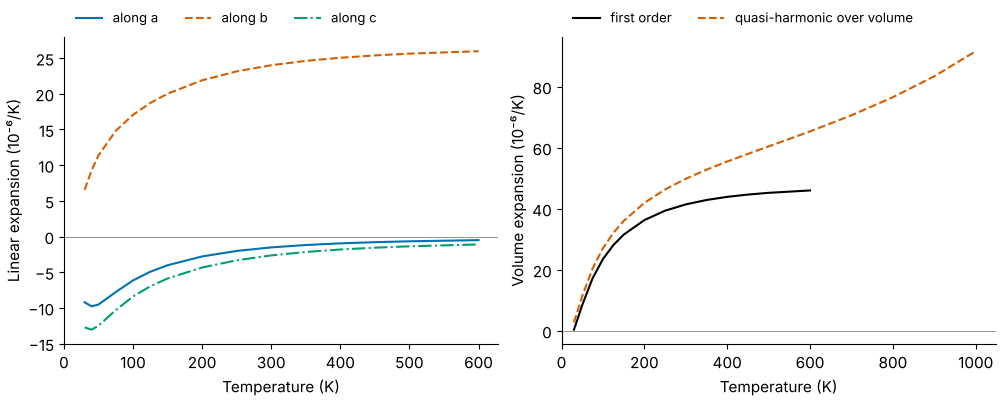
The coefficients of thermal expansion of S4, along the conventional cell's axes to first order (left) and of its volume (right). The first-order curves end before the strain from warming passes 1.7% in the mean or 3% in one direction. The quasi-harmonic curve ends where its least free energy leaves the volumes in the fit, or at 1,000 K.

#### The quasi-harmonic approximation over volume

At each of these volumes the cell's shape and the atoms were relaxed in the static potential, and the phonons were calculated again. Energies are in meV per atom, the static one being measured from the static minimum.

| Change (%) | Volume (Å³/atom) | Static energy | Static pressure (GPa) | Lowest mode (THz) | Mean (THz) | Phonons' free energy at 0 K | 300 K | 600 K | 900 K | In the fit |
| --- | --- | --- | --- | --- | --- | --- | --- | --- | --- | --- |
| −3.5 | 13.545 | 1.99 | 1.282 | 0.34i | 9.204 | 57.10 | 18.39 | −84.98 | −225.96 | no |
| −2.0 | 13.756 | 0.65 | 0.750 | 0.20 | 9.144 | 56.73 | 17.87 | −85.91 | −227.33 | yes |
| −1.0 | 13.896 | 0.16 | 0.368 | 0.20 | 9.097 | 56.43 | 17.26 | −87.02 | −228.95 | yes |
| 0.0 | 14.036 | 0.00 | 0.000 | 0.20 | 9.051 | 56.15 | 16.71 | −88.01 | −230.41 | yes |
| 1.0 | 14.177 | 0.15 | −0.352 | 0.22 | 9.010 | 55.89 | 16.33 | −88.67 | −231.37 | yes |
| 2.0 | 14.317 | 0.61 | −0.694 | 0.21 | 8.964 | 55.61 | 15.69 | −89.83 | −233.08 | yes |
| 3.5 | 14.528 | 1.85 | −1.180 | 0.21 | 8.897 | 55.19 | 14.82 | −91.42 | −235.42 | yes |
| 5.0 | 14.738 | 3.69 | −1.620 | 0.20 | 8.833 | 54.79 | 13.90 | −93.10 | −237.90 | yes |
| 7.0 | 15.019 | 6.99 | −2.131 | 0.20 | 8.756 | 54.32 | 12.76 | −95.21 | −241.01 | yes |
| 9.5 | 15.370 | 11.34 | −2.508 | 0.20 | 8.743 | 54.24 | 12.53 | −95.64 | −241.64 | no |

Modes that are imaginary or under 0.1 THz are left out of the sums, and take their entropy with them. So the fit uses the longest run of volumes round the static one in which a real lowest mode keeps a third of its frequency, the share that is left out changes by under 0.05%, the cell relaxed, and the results lie on smooth curves.

The static energy is fitted by a third-order Birch–Murnaghan curve, which gives the calculated pressures within 0.03 GPa, and the phonons' free energy by a parabola, which misses it at 300 K by at most 0.096 meV per atom. Their sum F is least at the equilibrium volume. There B = V·∂²F/∂V², α = (∂s/∂V)/B with s the entropy, and Cp = Cv + T·V·B·α².

| T (K) | Volume (Å³/atom) | B (GPa) | α volume (10⁻⁶/K) | The same to first order | Cp (J/(K mol of atoms)) |
| --- | --- | --- | --- | --- | --- |
| 0 | 14.1599 | 35.8 | 0.0 | 0.0 | 0.000 |
| 50 | 14.1618 | 35.6 | 11.3 | 8.4 | 4.982 |
| 75 | 14.1675 | 35.3 | 20.4 | 17.2 | 8.001 |
| 100 | 14.1760 | 35.0 | 27.1 | 23.5 | 10.576 |
| 125 | 14.1864 | 34.7 | 32.0 | 28.1 | 12.707 |
| 150 | 14.1984 | 34.4 | 36.0 | 31.5 | 14.474 |
| 200 | 14.2262 | 33.9 | 41.9 | 36.3 | 17.198 |
| 250 | 14.2578 | 33.3 | 46.3 | 39.3 | 19.141 |
| 300 | 14.2922 | 32.6 | 49.8 | 41.4 | 20.544 |
| 350 | 14.3289 | 32.0 | 52.8 | 42.9 | 21.576 |
| 400 | 14.3677 | 31.4 | 55.5 | 43.9 | 22.353 |
| 450 | 14.4085 | 30.7 | 58.0 | 44.6 | 22.954 |
| 500 | 14.4511 | 30.0 | 60.4 | 45.2 | 23.434 |
| 600 | 14.5424 | 28.7 | 65.3 | 46.0 | 24.163 |
| 700 | 14.6415 | 27.2 | 70.6 | none | 24.717 |
| 800 | 14.7495 | 25.8 | 76.5 | none | 25.193 |
| 900 | 14.8677 | 24.2 | 83.4 | none | 25.648 |
| 1000 | 14.9984 | 22.6 | 91.6 | none | 26.127 |

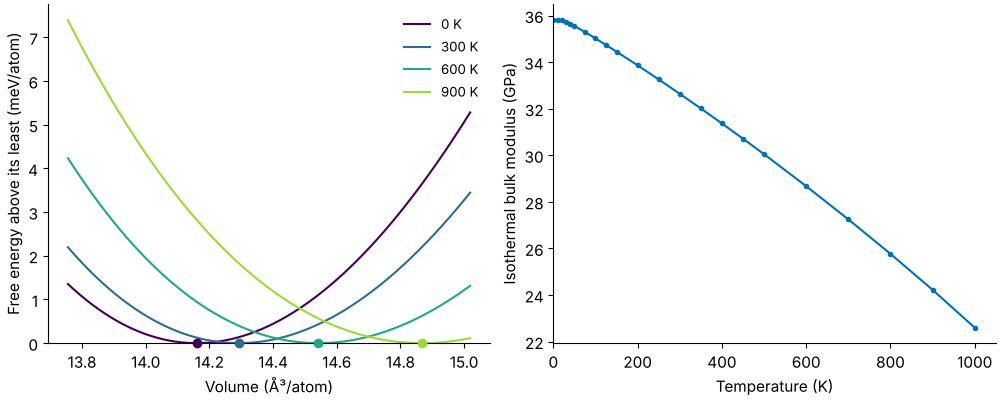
The fitted quasi-harmonic free energy of S4 against volume, each curve measured from its own lowest value, with a dot on each minimum that lies inside the range (left). The bulk modulus is the curvature at the minimum (right).

#### Error bars

The first-order calculation was repeated with a supercell of 1122 atoms, a mesh of 8×6×4 and strains of ±1.0%. Its lowest mode is 0.24 THz. At 300 K the two runs give the following.

| Run | α along a (10⁻⁶/K) | along b | along c | α volume | γ = αBV/Cv | Static B (GPa) | Cp (J/(K mol of atoms)) | Entropy (J/(K mol of atoms)) |
| --- | --- | --- | --- | --- | --- | --- | --- | --- |
| Main | −1.53 | 24.00 | −2.65 | 41.42 | 0.61 | 35.41 | 20.62 | 25.31 |
| Repeated | 7.10 | 24.18 | −5.74 | 43.39 | 0.65 | 35.79 | 20.60 | 25.32 |

The fit over volume was repeated without an outer volume.

| Fit | B (GPa) | α volume (10⁻⁶/K) |
| --- | --- | --- |
| All volumes | 32.64 | 49.82 |
| Without the smallest | 32.37 | 49.06 |
| Without the largest | 32.16 | 51.06 |

| Value | Source | Arithmetic | Change |
| --- | --- | --- | --- |
| Volume expansion, first order (10⁻⁶/K) | supercell, mesh and strain | 43.39 − 41.42 | 1.97 |
| Volume expansion, first order (10⁻⁶/K) | the two theories | 49.82 − 41.42 | 8.40 |
| Volume expansion, quasi-harmonic over volume (10⁻⁶/K) | the two theories | 41.42 − 49.82 | −8.40 |
| Volume expansion, quasi-harmonic over volume (10⁻⁶/K) | the fit's range | 51.06 − 49.82 | 1.24 |
| Grüneisen parameter, αBV/Cv | supercell, mesh and strain | 0.65 − 0.61 | 0.04 |
| Grüneisen parameter, αBV/Cv | the two theories | 8.40 × 0.0148, which is BV/Cv in 10⁶ K | 0.12 |
| Cp (J/(K mol of atoms)) | supercell, mesh and strain | 20.60 − 20.62 | −0.02 |
| Cp (J/(K mol of atoms)) | the expansion's bar | 2 × 8.63/63.62 × 0.34, which is Cp − Cv; 63.62 is the sum of the principal expansions without their signs | 0.09 |
| Vibrational entropy (J/(K mol of atoms)) | supercell, mesh and strain | 25.32 − 25.31 | 0.01 |
| Static bulk modulus (GPa) | supercell, mesh and strain | 35.79 − 35.41 | 0.38 |
| Bulk modulus, quasi-harmonic over volume (GPa) | the fit's range | 32.16 − 32.64 | −0.48 |

A value's bar is the root of the sum of the squares of its changes, and at least one in the last place that is printed.

### The polymorph's values

| At 300 K | Value | Error bar | The bar covers |
| --- | --- | --- | --- |
| Volume expansion, first order (10⁻⁶/K) | 41.4 | ±8.6 | supercell, mesh and strain; the two theories |
| Volume expansion, quasi-harmonic over volume (10⁻⁶/K) | 49.8 | ±8.5 | the two theories; the fit's range |
| Grüneisen parameter, αBV/Cv | 0.61 | ±0.13 | supercell, mesh and strain; the two theories |
| Cp (J/(K mol of atoms)) | 20.62 | ±0.09 | supercell, mesh and strain; the expansion's bar |
| Vibrational entropy (J/(K mol of atoms)) | 25.31 | ±0.01 | supercell, mesh and strain |
| Static bulk modulus (GPa) | 35.4 | ±0.4 | supercell, mesh and strain |
| Bulk modulus, quasi-harmonic over volume (GPa) | 32.6 | ±0.5 | the fit's range |
| Cp (J/(g K)) | 0.693 | ±0.003 | supercell, mesh and strain; the expansion's bar |
| Debye temperature of the hot limit, from the mean square frequency (K) | 680 | not calculated | nothing |

The linear expansion of S4 at 300 K, to first order and in 10⁻⁶/K, is:

| Run | Along a | Along b | Along c | Least principal value | Middle | Greatest |
| --- | --- | --- | --- | --- | --- | --- |
| Main | −1.5 | 24.0 | −2.6 | −9.5 | −1.6 | 52.5 |
| Repeated with other settings | 7.1 | 24.2 | −5.7 | −6.7 | 2.0 | 48.1 |

As a test, six supercells were drawn from the harmonic phonons' own distribution of displacements, with zero-point motion. This is the rms force that the harmonic constants miss in them, as a share of the whole, at the first of 100, 300 and 600 K where it passes 40%. The test's supercell is smaller than the phonons', and has harmonic constants of its own. A large share need not shift an element's mean frequency much.

| T (K) | All atoms of S4 | F | V | Sr |
| --- | --- | --- | --- | --- |
| 300 | 37% | 40% | 30% | 40% |
| 600 | 55% | 60% | 40% | 65% |

No bar covers anharmonicity beyond the quasi-harmonic level or the functional's error. The potential has no spins, so magnetic order, its heat capacity and its coupling to the lattice are left out. In S4 55% of the rms force at 600 K isn't harmonic, so its values at that temperature and above are rough. For Sr in S4 40% of the rms force isn't harmonic at 300 K, so that element's motion is rough from there. No separate long-range electric term is added to the phonons, so the splitting of longitudinal from transverse optical modes is missing at Γ and rough near it. Values above room temperature assume that the phase survives.

Relaxed in the learned potential, S4 has the same structure as S33 and S42, with no atom over 0.01 Å from its counterpart. So these values are that one structure's, and can't tell those polymorphs apart.

## Thermal conductivity of the lattice of polymorph S4

The phonons here are calculated in the learned interatomic potential that was used for the structure search.

Phonons carry heat in two ways. Each mode travels as a particle until it is scattered, which gives κ = Σ c·v·v·τ/V from its heat capacity c, group velocity v and lifetime τ. Where branches lie closer together than their widths, heat also passes between them like a wave. That second part, the coherence, comes from the terms of the Green–Kubo formula that join two different branches at one wave vector, each weighted by a Lorentzian of their difference in frequency with the sum of their widths. It is negligible in simple crystals, but its share grows with temperature, and it can dominate in large or soft cells. Both need the modes' widths, and so the cubic part of the energy.

### Polymorph S4

The structure (34 atoms in the primitive cell) is at rest in the potential, and its harmonic constants come from a supercell of 2720 atoms.

#### How anharmonic it is

Six supercells were drawn at each temperature from the harmonic phonons' own distribution of displacements, with zero-point motion and without modes under 0.3 THz. The measure is the rms of the force that the harmonic constants miss, over the rms of the whole force. The test's supercell is smaller than the phonons', and has harmonic constants of its own. Perturbation theory is taken here to be rough where that passes 0.4.

| T (K) | All atoms | F | V | Sr |
| --- | --- | --- | --- | --- |
| 100 | 0.220 | 0.227 | 0.208 | 0.264 |
| 300 | 0.365 | 0.403 | 0.300 | 0.405 |
| 600 | 0.545 | 0.599 | 0.400 | 0.648 |

#### Third-order force constants

Each atom of the primitive cell was moved by ±0.03 Å along each axis, together with each atom within 5.18 Å of it, in a supercell of 170 atoms. That took 50,544 supercells. From the force F on a third atom, Φ = −[F(+,+) − F(+,−) − F(−,+) + F(−,−)]/(4h²), where h is the step. The constants were kept for the 27,958 ordered sets of three atoms, the first in the primitive cell, that all lie within that range of one another. They should not depend on the order of the three, and averaging over the orders changed them by 0.50%. They should also sum to zero over any one atom, since moving the whole crystal costs nothing. The cut-off breaks that rule slightly, and restoring it changed them by 1.27%.

#### Widths

A mode decays into two others, or merges with one, at a rate given by the golden rule, and its width is that rate over 2π. The sum runs over a mesh of 160 wave vectors, of which 82 are distinct, with tetrahedra for the conservation of energy. Natural isotopes add a width that doesn't depend on temperature. Widths here are full widths in THz, and a lifetime is τ = 1/(2π × width). These are the optical modes at Γ. The rule fails for a mode that is wider than its frequency, and overstates the isotopes' width in a flat branch. No separate long-range electric term is added to the phonons, so the splitting of longitudinal from transverse optical modes is missing at Γ and rough near it.

| Mode | THz | Width at 100 K | 300 K | 600 K | From isotopes | Lifetime at 300 K (ps) |
| --- | --- | --- | --- | --- | --- | --- |
| 4 | 1.01 | 0.2227 | 0.6998 | overdamped | 0.0000 | 0.227 |
| 5 | 1.40 | 0.0689 | 0.2268 | 0.4588 | 0.0000 | 0.702 |
| 6 | 1.62 | 0.1162 | 0.3738 | 0.7556 | 0.0000 | 0.426 |
| 7 | 1.70 | 0.0668 | 0.2246 | 0.4564 | 0.0000 | 0.709 |
| 8 | 1.84 | 0.0633 | 0.2089 | 0.4231 | 0.0000 | 0.762 |
| 9 | 2.07 | 0.0786 | 0.2613 | 0.5298 | 0.0000 | 0.609 |
| 10 | 2.20 | 0.1018 | 0.3320 | 0.6726 | 0.0000 | 0.479 |
| 11 | 2.24 | 0.1056 | 0.3349 | 0.6751 | 0.0000 | 0.475 |
| 12 | 2.37 | 0.0761 | 0.2534 | 0.5140 | 0.0001 | 0.628 |
| 13 | 2.51 | 0.0782 | 0.2553 | 0.5166 | 0.0000 | 0.623 |
| 14 | 2.66 | 0.0857 | 0.2804 | 0.5677 | 0.0000 | 0.567 |
| 15 | 2.79 | 0.0844 | 0.2727 | 0.5514 | 0.0000 | 0.584 |
| 16 | 2.84 | 0.0819 | 0.2744 | 0.5577 | 0.0001 | 0.580 |
| 17 | 2.92 | 0.0987 | 0.3201 | 0.6478 | 0.0000 | 0.497 |
| 18 | 3.16 | 0.1128 | 0.3649 | 0.7381 | 0.0000 | 0.436 |
| 19 | 3.24 | 0.1070 | 0.3482 | 0.7059 | 0.0002 | 0.457 |
| 20 | 3.31 | 0.1061 | 0.3519 | 0.7141 | 0.0000 | 0.452 |
| 21 | 3.54 | 0.0898 | 0.2993 | 0.6083 | 0.0001 | 0.532 |
| 22 | 3.66 | 0.0863 | 0.2976 | 0.6098 | 0.0001 | 0.535 |
| 23 | 3.72 | 0.0622 | 0.2087 | 0.4253 | 0.0001 | 0.762 |
| 24 | 3.86 | 0.1036 | 0.3459 | 0.7033 | 0.0002 | 0.460 |
| 25 | 3.92 | 0.1079 | 0.3636 | 0.7397 | 0.0001 | 0.438 |
| 26 | 4.07 | 0.1424 | 0.4653 | 0.9450 | 0.0003 | 0.342 |
| 27 | 4.18 | 0.0942 | 0.3121 | 0.6345 | 0.0001 | 0.510 |
| 28 | 4.19 | 0.1153 | 0.3789 | 0.7690 | 0.0001 | 0.420 |
| 29 | 4.23 | 0.1146 | 0.3729 | 0.7568 | 0.0002 | 0.427 |
| 30 | 4.49 | 0.0983 | 0.3251 | 0.6615 | 0.0003 | 0.489 |
| 31 | 4.64 | 0.1015 | 0.3274 | 0.6651 | 0.0000 | 0.486 |
| 32 | 4.75 | 0.1461 | 0.4607 | 0.9322 | 0.0000 | 0.345 |
| 33 | 4.89 | 0.1393 | 0.4515 | 0.9169 | 0.0001 | 0.352 |
| 34 | 4.99 | 0.1426 | 0.4479 | 0.9063 | 0.0001 | 0.355 |
| 35 | 5.12 | 0.1212 | 0.4181 | 0.8641 | 0.0002 | 0.381 |
| 36 | 5.22 | 0.1201 | 0.3989 | 0.8159 | 0.0001 | 0.399 |
| 37 | 5.49 | 0.1498 | 0.4967 | 1.0131 | 0.0000 | 0.320 |
| 38 | 5.54 | 0.1230 | 0.4053 | 0.8285 | 0.0000 | 0.393 |
| 39 | 5.79 | 0.1179 | 0.3827 | 0.7815 | 0.0000 | 0.416 |
| 40 | 5.85 | 0.1217 | 0.3847 | 0.7795 | 0.0001 | 0.414 |
| 41 | 5.94 | 0.1451 | 0.4575 | 0.9283 | 0.0000 | 0.348 |
| 42 | 6.09 | 0.1356 | 0.4372 | 0.8900 | 0.0000 | 0.364 |
| 43 | 6.13 | 0.1579 | 0.4998 | 1.0122 | 0.0000 | 0.318 |
| 44 | 6.31 | 0.1269 | 0.4012 | 0.8149 | 0.0000 | 0.397 |
| 45 | 6.56 | 0.1848 | 0.5708 | 1.1554 | 0.0000 | 0.279 |
| 46 | 6.66 | 0.1435 | 0.4341 | 0.8761 | 0.0000 | 0.367 |
| 47 | 6.85 | 0.1818 | 0.5556 | 1.1236 | 0.0000 | 0.286 |
| 48 | 7.18 | 0.1634 | 0.4993 | 1.0081 | 0.0000 | 0.319 |
| 49 | 7.26 | 0.1630 | 0.4758 | 0.9540 | 0.0000 | 0.334 |
| 50 | 7.32 | 0.1169 | 0.3545 | 0.7162 | 0.0000 | 0.449 |
| 51 | 7.58 | 0.1717 | 0.5034 | 1.0116 | 0.0000 | 0.316 |
| 52 | 7.91 | 0.1288 | 0.3984 | 0.8112 | 0.0000 | 0.399 |
| 53 | 8.01 | 0.1142 | 0.3318 | 0.6681 | 0.0000 | 0.480 |
| 54 | 8.21 | 0.1156 | 0.3447 | 0.7008 | 0.0000 | 0.462 |
| 55 | 8.26 | 0.1372 | 0.4107 | 0.8346 | 0.0000 | 0.387 |
| 56 | 8.32 | 0.1197 | 0.3221 | 0.6395 | 0.0000 | 0.494 |
| 57 | 8.42 | 0.1215 | 0.3268 | 0.6496 | 0.0000 | 0.487 |
| 58 | 8.47 | 0.1099 | 0.3222 | 0.6504 | 0.0000 | 0.494 |
| 59 | 8.65 | 0.1468 | 0.4190 | 0.8397 | 0.0000 | 0.380 |
| 60 | 8.88 | 0.1274 | 0.3604 | 0.7235 | 0.0000 | 0.442 |
| 61 | 8.98 | 0.1515 | 0.4341 | 0.8717 | 0.0000 | 0.367 |
| 62 | 9.08 | 0.1584 | 0.4470 | 0.8965 | 0.0000 | 0.356 |
| 63 | 9.17 | 0.1375 | 0.3772 | 0.7555 | 0.0000 | 0.422 |
| 64 | 9.28 | 0.1524 | 0.4280 | 0.8613 | 0.0000 | 0.372 |
| 65 | 9.31 | 0.1146 | 0.3122 | 0.6234 | 0.0000 | 0.510 |
| 66 | 9.52 | 0.1686 | 0.4877 | 0.9847 | 0.0000 | 0.326 |
| 67 | 9.60 | 0.1754 | 0.4903 | 0.9847 | 0.0000 | 0.325 |
| 68 | 9.94 | 0.1713 | 0.4802 | 0.9765 | 0.0000 | 0.331 |
| 69 | 10.07 | 0.1991 | 0.6024 | 1.2180 | 0.0000 | 0.264 |
| 70 | 10.26 | 0.1406 | 0.3552 | 0.7013 | 0.0001 | 0.448 |
| 71 | 10.45 | 0.1291 | 0.3654 | 0.7362 | 0.0000 | 0.436 |
| 72 | 10.54 | 0.1636 | 0.4480 | 0.8986 | 0.0000 | 0.355 |
| 73 | 10.80 | 0.1759 | 0.4843 | 0.9740 | 0.0000 | 0.329 |
| 74 | 10.90 | 0.2030 | 0.5307 | 1.0578 | 0.0000 | 0.300 |
| 75 | 11.20 | 0.2982 | 0.7832 | 1.5590 | 0.0000 | 0.203 |
| 76 | 11.22 | 0.3172 | 0.8450 | 1.6925 | 0.0000 | 0.188 |
| 77 | 12.12 | 0.3353 | 0.8941 | 1.8026 | 0.0000 | 0.178 |
| 78 | 13.86 | 0.1529 | 0.4355 | 0.8884 | 0.0000 | 0.365 |
| 79 | 14.86 | 0.3410 | 0.7798 | 1.5236 | 0.0000 | 0.204 |
| 80 | 15.07 | 0.2560 | 0.6172 | 1.2198 | 0.0000 | 0.258 |
| 81 | 15.43 | 0.1612 | 0.3766 | 0.7407 | 0.0000 | 0.423 |
| 82 | 15.83 | 0.1676 | 0.4583 | 0.9368 | 0.0000 | 0.347 |
| 83 | 16.09 | 0.1446 | 0.3407 | 0.6679 | 0.0000 | 0.467 |
| 84 | 16.82 | 0.3729 | 0.7971 | 1.5281 | 0.0000 | 0.200 |
| 85 | 16.89 | 0.2570 | 0.5473 | 1.0454 | 0.0001 | 0.291 |
| 86 | 17.54 | 0.1395 | 0.3171 | 0.6129 | 0.0000 | 0.502 |
| 87 | 17.59 | 0.1177 | 0.2978 | 0.5897 | 0.0000 | 0.534 |
| 88 | 17.84 | 0.1255 | 0.3000 | 0.5871 | 0.0000 | 0.530 |
| 89 | 18.15 | 0.1532 | 0.3713 | 0.7274 | 0.0000 | 0.429 |
| 90 | 18.55 | 0.1605 | 0.4024 | 0.7880 | 0.0000 | 0.396 |
| 91 | 18.73 | 0.2094 | 0.5018 | 0.9769 | 0.0000 | 0.317 |
| 92 | 18.94 | 0.1976 | 0.4745 | 0.9257 | 0.0000 | 0.335 |
| 93 | 19.08 | 0.1356 | 0.3336 | 0.6510 | 0.0000 | 0.477 |
| 94 | 19.62 | 0.1888 | 0.4176 | 0.7987 | 0.0000 | 0.381 |
| 95 | 20.12 | 0.1228 | 0.2622 | 0.4960 | 0.0000 | 0.607 |
| 96 | 20.46 | 0.1169 | 0.2518 | 0.4772 | 0.0000 | 0.632 |
| 97 | 20.58 | 0.1060 | 0.2092 | 0.3893 | 0.0000 | 0.761 |
| 98 | 20.83 | 0.3002 | 0.5421 | 0.9878 | 0.0000 | 0.294 |
| 99 | 21.35 | 0.3517 | 0.7153 | 1.3410 | 0.0000 | 0.223 |
| 100 | 22.19 | 0.3870 | 0.6818 | 1.2348 | 0.0000 | 0.233 |
| 101 | 23.03 | 0.1560 | 0.2877 | 0.5243 | 0.0002 | 0.553 |
| 102 | 23.28 | 0.0993 | 0.1772 | 0.3203 | 0.0000 | 0.898 |

Over the whole mesh at 300 K, with the branches numbered by frequency and the means weighted by heat capacity:

| Branch | Mean THz | Heat capacity (kJ/(m³ K)) | Mean speed (km/s) | Mean width (THz) | Particle conductivity (mW/(m K)) |
| --- | --- | --- | --- | --- | --- |
| 1 | 0.74 | 28.7 | 1.111 | 0.3110 | 16.7 |
| 2 | 1.01 | 28.7 | 0.981 | 0.2347 | 23.7 |
| 3 | 1.23 | 28.7 | 0.802 | 0.2755 | 9.4 |
| 4 | 1.39 | 28.8 | 0.756 | 0.2765 | 7.7 |
| 5 | 1.53 | 28.8 | 0.635 | 0.2682 | 3.2 |
| 6 | 1.68 | 28.8 | 0.589 | 0.2810 | 2.5 |
| 7 | 1.79 | 28.7 | 0.511 | 0.3017 | 1.7 |
| 8 | 1.90 | 28.7 | 0.463 | 0.2981 | 1.4 |
| 9 | 2.01 | 28.7 | 0.518 | 0.2896 | 2.0 |
| 10 | 2.13 | 28.7 | 0.487 | 0.2927 | 1.6 |
| 11 | 2.24 | 28.6 | 0.457 | 0.2835 | 1.4 |
| 12 | 2.36 | 28.6 | 0.453 | 0.3153 | 1.3 |
| 13 | 2.47 | 28.6 | 0.417 | 0.3186 | 1.0 |
| 14 | 2.59 | 28.5 | 0.390 | 0.3030 | 1.0 |
| 15 | 2.72 | 28.5 | 0.483 | 0.3039 | 1.5 |
| 16 | 2.86 | 28.4 | 0.487 | 0.3019 | 1.5 |
| 17 | 2.98 | 28.4 | 0.481 | 0.3207 | 1.4 |
| 18 | 3.09 | 28.3 | 0.473 | 0.3219 | 1.3 |
| 19 | 3.22 | 28.3 | 0.446 | 0.3478 | 1.0 |
| 20 | 3.35 | 28.2 | 0.516 | 0.3252 | 1.5 |
| 21 | 3.47 | 28.2 | 0.440 | 0.3166 | 1.1 |
| 22 | 3.58 | 28.2 | 0.350 | 0.3200 | 0.7 |
| 23 | 3.68 | 28.1 | 0.424 | 0.3299 | 1.0 |
| 24 | 3.80 | 28.1 | 0.433 | 0.3273 | 1.0 |
| 25 | 3.91 | 28.0 | 0.417 | 0.3465 | 0.9 |
| 26 | 4.01 | 28.0 | 0.340 | 0.3342 | 0.6 |
| 27 | 4.11 | 27.9 | 0.395 | 0.3521 | 0.8 |
| 28 | 4.23 | 27.9 | 0.345 | 0.3588 | 0.6 |
| 29 | 4.36 | 27.8 | 0.362 | 0.3654 | 0.7 |
| 30 | 4.51 | 27.7 | 0.328 | 0.3487 | 0.5 |
| 31 | 4.67 | 27.6 | 0.313 | 0.3845 | 0.5 |
| 32 | 4.77 | 27.6 | 0.311 | 0.3964 | 0.4 |
| 33 | 4.88 | 27.5 | 0.239 | 0.3764 | 0.3 |
| 34 | 5.01 | 27.4 | 0.319 | 0.3938 | 0.5 |
| 35 | 5.15 | 27.3 | 0.340 | 0.4229 | 0.5 |
| 36 | 5.29 | 27.3 | 0.346 | 0.4039 | 0.5 |
| 37 | 5.46 | 27.2 | 0.294 | 0.4115 | 0.3 |
| 38 | 5.61 | 27.1 | 0.304 | 0.4430 | 0.4 |
| 39 | 5.71 | 27.0 | 0.392 | 0.4314 | 0.6 |
| 40 | 5.84 | 26.9 | 0.334 | 0.4491 | 0.4 |
| 41 | 6.03 | 26.8 | 0.280 | 0.4578 | 0.3 |
| 42 | 6.12 | 26.7 | 0.242 | 0.4078 | 0.2 |
| 43 | 6.25 | 26.6 | 0.271 | 0.4384 | 0.3 |
| 44 | 6.36 | 26.6 | 0.263 | 0.4357 | 0.3 |
| 45 | 6.52 | 26.4 | 0.233 | 0.5117 | 0.2 |
| 46 | 6.68 | 26.3 | 0.262 | 0.4731 | 0.2 |
| 47 | 6.92 | 26.1 | 0.251 | 0.4971 | 0.2 |
| 48 | 7.09 | 26.0 | 0.210 | 0.4790 | 0.2 |
| 49 | 7.19 | 25.9 | 0.179 | 0.4536 | 0.1 |
| 50 | 7.29 | 25.9 | 0.232 | 0.3984 | 0.2 |
| 51 | 7.60 | 25.6 | 0.242 | 0.4974 | 0.2 |
| 52 | 7.92 | 25.4 | 0.212 | 0.4043 | 0.2 |
| 53 | 8.05 | 25.2 | 0.227 | 0.3410 | 0.3 |
| 54 | 8.16 | 25.2 | 0.206 | 0.3698 | 0.2 |
| 55 | 8.22 | 25.1 | 0.210 | 0.3759 | 0.2 |
| 56 | 8.33 | 25.0 | 0.183 | 0.3655 | 0.1 |
| 57 | 8.42 | 24.9 | 0.208 | 0.3191 | 0.2 |
| 58 | 8.52 | 24.8 | 0.232 | 0.3287 | 0.3 |
| 59 | 8.67 | 24.7 | 0.258 | 0.3953 | 0.3 |
| 60 | 8.82 | 24.6 | 0.189 | 0.3719 | 0.2 |
| 61 | 8.94 | 24.5 | 0.304 | 0.3898 | 0.4 |
| 62 | 9.10 | 24.3 | 0.102 | 0.4459 | 0.0 |
| 63 | 9.20 | 24.2 | 0.213 | 0.3969 | 0.2 |
| 64 | 9.29 | 24.1 | 0.184 | 0.3803 | 0.1 |
| 65 | 9.38 | 24.1 | 0.223 | 0.3978 | 0.2 |
| 66 | 9.52 | 23.9 | 0.282 | 0.4527 | 0.3 |
| 67 | 9.70 | 23.8 | 0.338 | 0.4865 | 0.4 |
| 68 | 9.92 | 23.6 | 0.210 | 0.4963 | 0.1 |
| 69 | 10.06 | 23.4 | 0.161 | 0.5296 | 0.1 |
| 70 | 10.27 | 23.2 | 0.107 | 0.3664 | 0.0 |
| 71 | 10.49 | 23.0 | 0.111 | 0.4265 | 0.0 |
| 72 | 10.60 | 22.9 | 0.175 | 0.4871 | 0.1 |
| 73 | 10.85 | 22.6 | 0.158 | 0.5403 | 0.1 |
| 74 | 11.00 | 22.5 | 0.219 | 0.5986 | 0.1 |
| 75 | 11.25 | 22.2 | 0.226 | 0.8030 | 0.1 |
| 76 | 11.36 | 22.1 | 0.301 | 0.7235 | 0.2 |
| 77 | 12.16 | 21.3 | 0.126 | 0.9714 | 0.0 |
| 78 | 13.87 | 19.5 | 0.111 | 0.4634 | 0.0 |
| 79 | 14.89 | 18.4 | 0.183 | 0.7725 | 0.1 |
| 80 | 15.16 | 18.1 | 0.323 | 0.5732 | 0.2 |
| 81 | 15.45 | 17.8 | 0.249 | 0.3940 | 0.2 |
| 82 | 15.82 | 17.4 | 0.364 | 0.5521 | 0.3 |
| 83 | 16.06 | 17.2 | 0.316 | 0.3773 | 0.4 |
| 84 | 16.88 | 16.3 | 0.547 | 0.7130 | 0.4 |
| 85 | 17.18 | 16.0 | 0.749 | 0.5627 | 1.0 |
| 86 | 17.72 | 15.4 | 0.498 | 0.3258 | 0.7 |
| 87 | 17.88 | 15.2 | 0.535 | 0.3146 | 0.9 |
| 88 | 18.15 | 15.0 | 0.638 | 0.3215 | 1.4 |
| 89 | 18.39 | 14.7 | 0.782 | 0.3962 | 1.5 |
| 90 | 18.69 | 14.4 | 0.625 | 0.4076 | 0.9 |
| 91 | 18.89 | 14.2 | 0.477 | 0.4562 | 0.5 |
| 92 | 19.11 | 14.0 | 0.676 | 0.4700 | 0.9 |
| 93 | 19.44 | 13.7 | 0.777 | 0.4526 | 1.5 |
| 94 | 19.78 | 13.3 | 0.714 | 0.3435 | 1.4 |
| 95 | 20.14 | 13.0 | 0.769 | 0.3373 | 1.6 |
| 96 | 20.40 | 12.7 | 0.442 | 0.3193 | 0.6 |
| 97 | 20.65 | 12.5 | 0.589 | 0.3632 | 1.0 |
| 98 | 20.91 | 12.3 | 0.456 | 0.6232 | 0.6 |
| 99 | 21.36 | 11.8 | 0.829 | 0.4832 | 1.2 |
| 100 | 21.95 | 11.3 | 0.368 | 0.8139 | 0.1 |
| 101 | 23.02 | 10.4 | 0.430 | 0.2867 | 0.4 |
| 102 | 23.77 | 9.8 | 0.726 | 0.1749 | 2.1 |

The heat capacity comes to 2.40 MJ/(m³ K), and the last column to 0.122 W/(m K). The mean mode moves at 0.38 km/s and has a width of 0.40 THz, against a mean spacing between branches of 23.96/102 = 0.23 THz. Weighted by the particle conductivity, the median speed is 1.05 km/s, the median lifetime 0.65 ps and the median mean free path 0.60 nm.

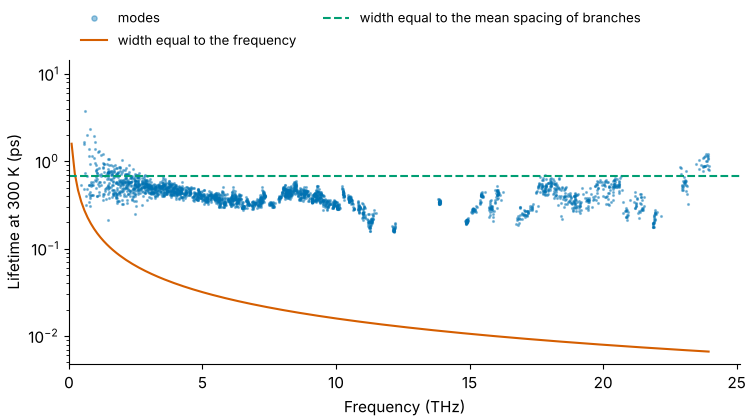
The lifetimes at 300 K of 2,500 modes of S4, picked at random from the mesh's distinct wave vectors. Modes below the dashed line overlap their neighbours, as do some above it where branches crowd. Below the solid line a mode would hardly oscillate, and none of those drawn lies there.

#### The conductivity

Conductivities are in W/(m K). x, y and z are the Cartesian axes in which the conventional cell's unit vectors are a = (1.000, 0.000, 0.000), b = (−0.254, 0.967, 0.000), c = (−0.083, −0.350, 0.933).

| T (K) | xx | yy | zz | yz | xz | xy | Mean as particles | Mean between branches | Mean in total | Width ÷ frequency, capped at 100%, mean by heat capacity |
| --- | --- | --- | --- | --- | --- | --- | --- | --- | --- | --- |
| 50 | 0.577 | 0.875 | 0.577 | 0.064 | 0.014 | −0.033 | 0.581 | 0.096 | 0.677 | 2.0% |
| 100 | 0.467 | 0.642 | 0.498 | 0.036 | 0.015 | −0.028 | 0.299 | 0.237 | 0.536 | 3.4% |
| 150 | 0.478 | 0.623 | 0.517 | 0.031 | 0.012 | −0.034 | 0.207 | 0.332 | 0.539 | 4.7% |
| 200 | 0.509 | 0.642 | 0.551 | 0.027 | 0.008 | −0.039 | 0.164 | 0.403 | 0.568 | 5.8% |
| 300 | 0.572 | 0.692 | 0.615 | 0.019 | 0.002 | −0.046 | 0.122 | 0.505 | 0.626 | 8.1% |
| 400 | 0.619 | 0.731 | 0.660 | 0.014 | −0.001 | −0.049 | 0.098 | 0.572 | 0.670 | 10.5% |
| 500 | 0.655 | 0.759 | 0.693 | 0.011 | −0.004 | −0.050 | 0.081 | 0.621 | 0.702 | 12.8% |
| 600 | 0.683 | 0.779 | 0.718 | 0.009 | −0.006 | −0.051 | 0.070 | 0.657 | 0.727 | 15.1% |
| 750 | 0.719 | 0.803 | 0.748 | 0.007 | −0.008 | −0.050 | 0.057 | 0.699 | 0.756 | 18.5% |
| 900 | 0.749 | 0.821 | 0.771 | 0.005 | −0.010 | −0.049 | 0.048 | 0.732 | 0.780 | 21.9% |

At 300 K the principal values are 0.555, 0.613 and 0.711, and the terms between branches give 81% of the mean. From 300 to 600 K the mean goes as T to the power 0.21, where particles with a classical heat capacity would give −1. The value at 50 K hangs on few modes, and is the least sure.

With the heat capacity C, the mean conductivity gives the diffusivity κ/C, which sets how fast a change of temperature spreads, and the effusivity √(κC), which sets how much heat a surface takes up.

| T (K) | κ (W/(m K)) | C (MJ/(m³ K)) | Diffusivity (mm²/s) | Effusivity (W √s/(m² K)) |
| --- | --- | --- | --- | --- |
| 100 | 0.536 | 1.24 | 0.432 | 820 |
| 300 | 0.626 | 2.40 | 0.261 | 1230 |
| 600 | 0.727 | 2.78 | 0.262 | 1420 |

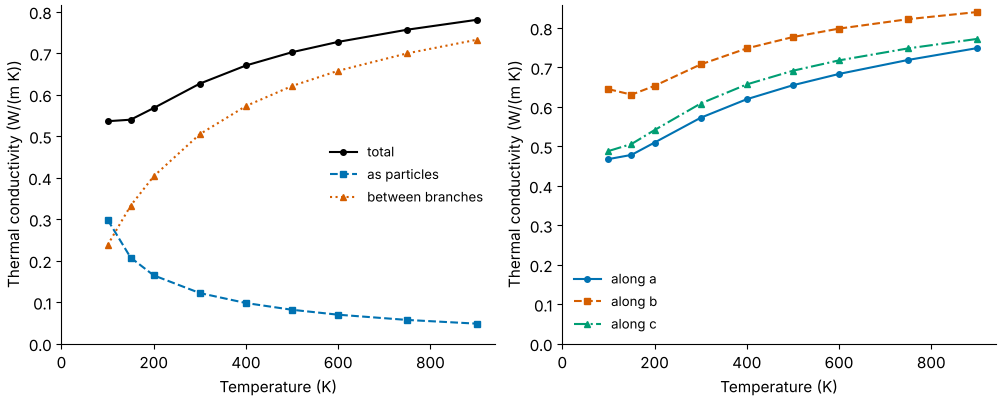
The lattice's thermal conductivity of S4, from the first run (on a mesh, with Lorentzian lines), as the mean over directions with its two parts (left), and in total along the conventional cell's axes (right).

#### Which phonons carry it

| Frequency (THz) | Particle conductivity at 300 K (mW/(m K)) |
| --- | --- |
| 0.00 to 1.20 | 50.7 |
| 1.20 to 2.40 | 21.6 |
| 2.40 to 3.59 | 12.0 |
| 3.59 to 4.79 | 7.3 |
| 4.79 to 5.99 | 3.6 |
| 5.99 to 7.19 | 1.9 |
| 7.19 to 8.38 | 1.4 |
| 8.38 to 9.58 | 2.1 |
| 9.58 to 10.78 | 0.8 |
| 10.78 to 11.98 | 0.4 |
| 11.98 to 13.17 | 0.0 |
| 13.17 to 14.37 | 0.0 |
| 14.37 to 15.57 | 0.5 |
| 15.57 to 16.77 | 0.7 |
| 16.77 to 17.96 | 3.1 |
| 17.96 to 19.16 | 4.9 |
| 19.16 to 20.36 | 4.9 |
| 20.36 to 21.56 | 3.0 |
| 21.56 to 22.76 | 0.3 |
| 22.76 to 23.95 | 2.5 |

| Mean free path up to (nm) | Share of the particle conductivity |
| --- | --- |
| 0.060 | 0.6% |
| 0.12 | 4.7% |
| 0.24 | 18.2% |
| 0.48 | 42.1% |
| 0.96 | 59.0% |
| 1.9 | 67.7% |
| 3.9 | 76.9% |
| 7.7 | 89.9% |

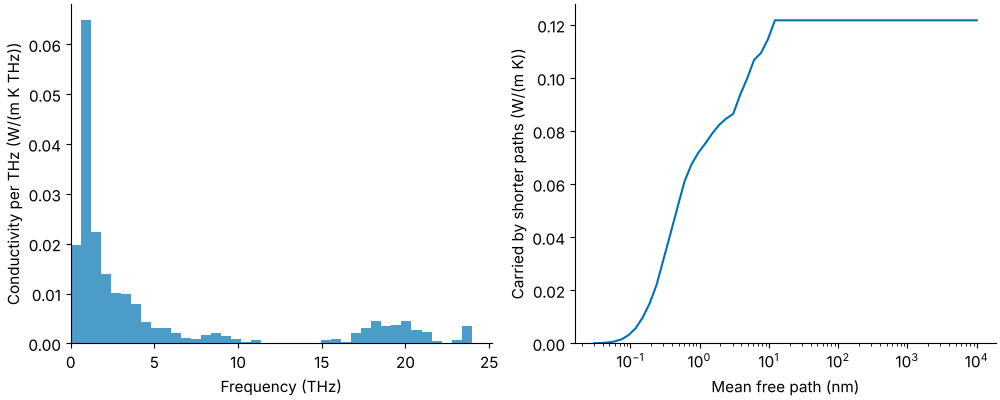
Which phonons of S4 carry the particle part of the conductivity at 300 K, by frequency (left) and accumulated over mean free path (right). Half of it comes from under 1.6 THz, and half from paths shorter than 0.60 nm.

Walls a distance L apart add a rate of about v/L to each mode. This is the mean conductivity with them, taking the terms between branches as unchanged, beside that of an isotopically pure crystal.

| T (K) | Large crystal | L = 10 nm | L = 30 nm | L = 100 nm | L = 1,000 nm | No isotopes |
| --- | --- | --- | --- | --- | --- | --- |
| 100 | 0.536 | 0.430 | 0.477 | 0.512 | 0.533 | 0.536 |
| 300 | 0.626 | 0.608 | 0.619 | 0.624 | 0.626 | 0.626 |
| 600 | 0.727 | 0.721 | 0.725 | 0.726 | 0.727 | 0.727 |

#### Convergence

At 300 K, as means over directions in W/(m K):

| Run | Wave vectors | Range of the constants (Å) | As particles | Between branches | Total |
| --- | --- | --- | --- | --- | --- |
| Main | 160 | 5.18 | 0.122 | 0.505 | 0.626 |
| Coarser mesh | 60 | 5.18 | 0.104 | 0.504 | 0.608 |
| Coarser mesh and shorter range | 60 | 4.25 | 0.111 | 0.499 | 0.610 |

The runs' differences give an error bar on the mean at 300 K. Where the finer mesh gives more, what a mesh misses is taken to go as its spacing.

| Source | Arithmetic | Change (W/(m K)) |
| --- | --- | --- |
| Mesh, carried on to an endless one | (0.626 − 0.608)/(∛(160/60) − 1) | 0.047 |
| Range of the constants | 0.610 − 0.608 | 0.002 |

The root of the sum of their squares is 0.047 W/(m K).

A finite mesh misses the longest sound waves, and relaxation times treat collisions that keep the crystal momentum as if they resisted the flow. Both tend to make the value too low, and leaving out four-phonon scattering and defects makes it too high.

### The polymorph's values

At 300 K the mean is 0.63 ± 0.05 W/(m K). That bar is the mean's alone, and covers the mesh and the range of the third-order constants, but those constants weren't tested against DFT for S4. It doesn't cover the harmonic supercell's size, four-phonon scattering, the shift of frequencies with temperature or defects, which may matter more.

At 300 K S4 conducts 0.572, 0.707 and 0.608 W/(m K) along its conventional axes a, b and c. Half of its particle part comes from mean free paths under 0.60 nm, and grains of 30 nm would bring the mean down to 0.619 W/(m K).

In S4 the modes' widths at 300 K average 8% of their frequencies, counting none as over 100%, and modes wider than their frequency hold 0.0% of the heat capacity. The theory takes the widths to be small, so the value is far rougher than its bar. The potential has no spins, so magnetic order, its heat capacity and its coupling to the lattice are left out. In S4 55% of the rms force at 600 K isn't harmonic, so its values at that temperature and above are rough. For Sr in S4 40% of the rms force isn't harmonic at 300 K, so that element's motion is rough from there. No separate long-range electric term is added to the phonons, so the splitting of longitudinal from transverse optical modes is missing at Γ and rough near it. The values are for a perfect crystal, and assume that the phase survives at each temperature.

Relaxed in the learned potential, S4 has the same structure as S33 and S42, with no atom over 0.01 Å from its counterpart. So these values are that one structure's, and can't tell those polymorphs apart.

The terms between branches here have Lorentzian lines, which overstate the pairs of modes that lie far apart in frequency. A rough test took the modes as damped oscillators instead, with 16 wave vectors, a small supercell and the widths found before. At 300 K it lowers the mean conductivity of S4 by 10%, or 12% in the worst direction. So the values with Lorentzians are probably too high by about that much, which their bars don't cover.

## Inelastic neutron scattering of polymorph S4

The phonons here are calculated in the learned interatomic potential that was used for the structure search.

A neutron that creates a phonon loses that phonon's energy, so the scattering at each momentum transfer Q maps the spectrum. For one mode of angular frequency ω and eigenvector e, the strength is |Σ b·exp(−Q·U·Q/2)·(Q·e)/√m|²·(n + 1)·ħ/(2ω). Σ runs over the primitive cell's N atoms, b is the natural element's coherent scattering length in pymatgen's table, U the atom's mean square displacement, m its mass and n the mode's occupation. The dynamical matrix is taken at Q with the atoms' positions in its phases, so e already holds the phase factor through which the atoms interfere. S(Q, E) is the sum of the strengths in an energy bin, averaged over the directions of Q, and divided by N and by the bin's width. Modes under 0.1 THz are left out.

### Polymorph S4

The phonons are the learned potential's, from a supercell of 2720 atoms. In each of 40 shells of Q, 0.25 1/Å thick, 100 vectors were drawn at random. The table gives S(Q, E) in thousandths of fm² per meV and atom, averaged over ranges of Q in 1/Å. Empty rows are skipped. Below the optical modes the scattering comes from few of the vectors, and is the least sure. Warming fills the low modes, but its thermal factor also weakens every one-phonon line, so the warm spectrum can lie under the cold one at high energies.

| Energy (meV) | 20 K, Q 0 to 2 | 20 K, Q 2 to 4 | 20 K, Q 4 to 6 | 20 K, Q 6 to 8 | 20 K, Q 8 to 10 | 300 K, Q 2 to 10 |
| --- | --- | --- | --- | --- | --- | --- |
| 0.0 to 2.6 | 0.4 | 10.3 | 34.3 | 40.2 | 83.4 | 144.4 |
| 2.6 to 5.2 | 2.0 | 63.9 | 149.0 | 229.0 | 340.9 | 430.2 |
| 5.2 to 7.7 | 2.7 | 72.0 | 161.1 | 270.8 | 358.9 | 330.2 |
| 7.7 to 10.3 | 2.6 | 59.2 | 139.0 | 221.3 | 310.4 | 215.6 |
| 10.3 to 12.9 | 2.2 | 40.1 | 95.8 | 153.7 | 213.8 | 129.4 |
| 12.9 to 15.5 | 2.3 | 34.3 | 82.1 | 134.8 | 187.2 | 98.5 |
| 15.5 to 18.0 | 2.5 | 30.5 | 73.1 | 123.4 | 172.2 | 79.8 |
| 18.0 to 20.6 | 2.2 | 24.0 | 57.6 | 100.3 | 133.7 | 56.2 |
| 20.6 to 23.2 | 1.8 | 20.4 | 48.1 | 82.8 | 112.1 | 43.1 |
| 23.2 to 25.8 | 2.1 | 20.2 | 50.0 | 86.1 | 114.8 | 41.5 |
| 25.8 to 28.3 | 2.1 | 15.5 | 37.1 | 63.3 | 88.9 | 29.1 |
| 28.3 to 30.9 | 2.6 | 13.6 | 34.5 | 57.8 | 81.6 | 24.7 |
| 30.9 to 33.5 | 1.7 | 8.3 | 21.7 | 36.1 | 52.0 | 14.9 |
| 33.5 to 36.1 | 4.2 | 16.0 | 42.6 | 72.5 | 100.1 | 28.0 |
| 36.1 to 38.6 | 3.9 | 13.2 | 34.6 | 61.0 | 84.5 | 22.9 |
| 38.6 to 41.2 | 2.5 | 8.0 | 22.2 | 39.6 | 54.9 | 15.0 |
| 41.2 to 43.8 | 2.2 | 7.3 | 19.7 | 36.5 | 47.7 | 11.3 |
| 43.8 to 46.4 | 1.1 | 5.2 | 13.2 | 24.7 | 35.9 | 10.0 |
| 46.4 to 49.0 | 0.7 | 3.2 | 7.9 | 14.6 | 20.6 | 5.8 |
| 49.0 to 51.5 | 0.3 | 1.7 | 4.8 | 8.7 | 12.5 | 3.8 |
| 56.7 to 59.3 | 0.2 | 1.9 | 4.9 | 8.1 | 13.0 | 3.7 |
| 59.3 to 61.8 | 0.2 | 1.8 | 4.6 | 7.4 | 11.7 | 3.2 |
| 61.8 to 64.4 | 0.3 | 3.9 | 9.4 | 16.0 | 22.8 | 6.2 |
| 64.4 to 67.0 | 0.3 | 3.0 | 7.7 | 13.7 | 19.5 | 5.5 |
| 67.0 to 69.6 | 0.1 | 0.6 | 1.4 | 2.4 | 3.6 | 1.0 |
| 69.6 to 72.1 | 0.3 | 1.9 | 4.9 | 8.5 | 12.2 | 3.4 |
| 72.1 to 74.7 | 0.3 | 2.7 | 6.5 | 10.9 | 15.8 | 4.3 |
| 74.7 to 77.3 | 0.3 | 2.6 | 6.5 | 11.2 | 16.2 | 4.4 |
| 77.3 to 79.9 | 0.4 | 2.8 | 6.8 | 12.3 | 17.4 | 4.7 |
| 79.9 to 82.4 | 0.5 | 2.0 | 5.1 | 9.5 | 13.2 | 3.5 |
| 82.4 to 85.0 | 0.7 | 2.3 | 6.1 | 11.9 | 16.4 | 4.3 |
| 85.0 to 87.6 | 0.6 | 2.0 | 5.4 | 9.5 | 14.2 | 3.4 |
| 87.6 to 90.2 | 0.2 | 0.8 | 2.0 | 3.6 | 5.0 | 1.3 |
| 90.2 to 92.8 | 0.2 | 0.8 | 2.3 | 4.1 | 6.0 | 1.4 |
| 92.8 to 95.3 | 0.1 | 0.5 | 1.4 | 2.5 | 3.3 | 0.7 |
| 95.3 to 97.9 | 0.1 | 0.4 | 1.1 | 1.9 | 2.5 | 0.5 |
| 97.9 to 100.5 | 0.1 | 0.5 | 1.3 | 2.2 | 3.0 | 0.7 |

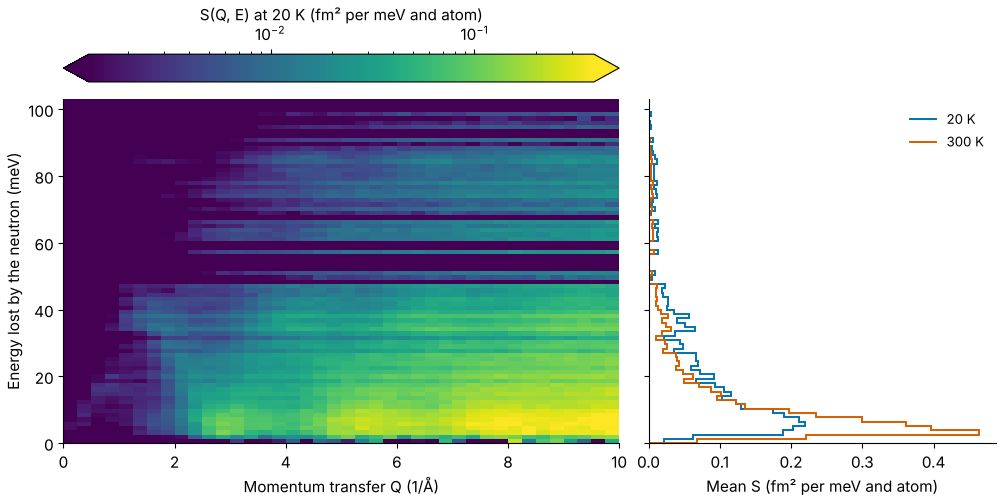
The coherent one-phonon scattering by a powder of S4 at 20 K (left, on a logarithmic scale), and its mean over Q from 2 to 10 1/Å at two temperatures (right). The speckle comes from sampling 100 vectors in each shell of Q.

These are the peaks of the mean spectrum at 20 K. A peak is a bin, 1.29 meV wide, that stands over three combined standard errors above the dip between it and any higher one. The search starts after the first bin that lies wholly above 0.1 THz, and at most the ten highest are listed.

| Energy (meV) | THz | S (fm² per meV and atom) | Standard error of S over ten batches of directions |
| --- | --- | --- | --- |
| 5.8 | 1.40 | 0.2198 | ±0.0038 |
| 14.8 | 3.58 | 0.1160 | ±0.0012 |
| 20.0 | 4.83 | 0.0912 | ±0.0009 |
| 23.8 | 5.76 | 0.0688 | ±0.0014 |
| 29.0 | 7.01 | 0.0489 | ±0.0008 |
| 34.1 | 8.25 | 0.0646 | ±0.0009 |
| 38.0 | 9.19 | 0.0565 | ±0.0006 |
| 47.0 | 11.37 | 0.0230 | ±0.0001 |
| 57.3 | 13.86 | 0.0140 | ±0.0003 |
| 63.8 | 15.42 | 0.0139 | ±0.0003 |

### Limits

As a test, six supercells were drawn from the harmonic phonons' own distribution of displacements, with zero-point motion. This is the rms force that the harmonic constants miss in them, as a share of the whole, at the first of 100, 300 and 600 K where it passes 40%. The test's supercell is smaller than the phonons', and has harmonic constants of its own. A large share need not shift an element's mean frequency much.

| T (K) | All atoms of S4 | F | V | Sr |
| --- | --- | --- | --- | --- |
| 300 | 37% | 40% | 30% | 40% |
| 600 | 55% | 60% | 40% | 65% |

The bars cover the sampling alone. Incoherent scattering, absorption, scattering by several phonons and the modes' widths are left out, as is which Q and E an instrument can reach. In S4 55% of the rms force at 600 K isn't harmonic, so its values at that temperature and above are rough. For Sr in S4 40% of the rms force isn't harmonic at 300 K, so that element's motion is rough from there. No separate long-range electric term is added to the phonons, so the splitting of longitudinal from transverse optical modes is missing at Γ and rough near it. The potential has no spins, and magnetic scattering is left out.

Relaxed in the learned potential, S4 has the same structure as S33 and S42, with no atom over 0.01 Å from its counterpart. So these values are that one structure's, and can't tell those polymorphs apart.

## Powder patterns and thermal motion of polymorph S4

DFT here is VASP in r²SCAN+rVV10.

The phonons here are calculated in the learned interatomic potential that was used for the structure search.

A powder pattern is how a laboratory would recognise the phase. The lines' places follow from the cell by Bragg's law, λ = 2d sin θ, and their strengths from the structure factor F = Σ f·exp(−2π² g·U·g)·exp(2πi g·r), summed over the atoms. Here g is the reciprocal vector of length 1/d, r an atom's place, U its tensor of mean square displacements, and f its scattering strength. For X-rays f starts at the atomic number and falls with sin θ/λ, and for neutrons it's a fixed length, which doesn't grow with the atomic number. Both come from standard tables for neutral, natural atoms. The wavelength is set to λ = 1.5406 Å (copper Kα₁) throughout.

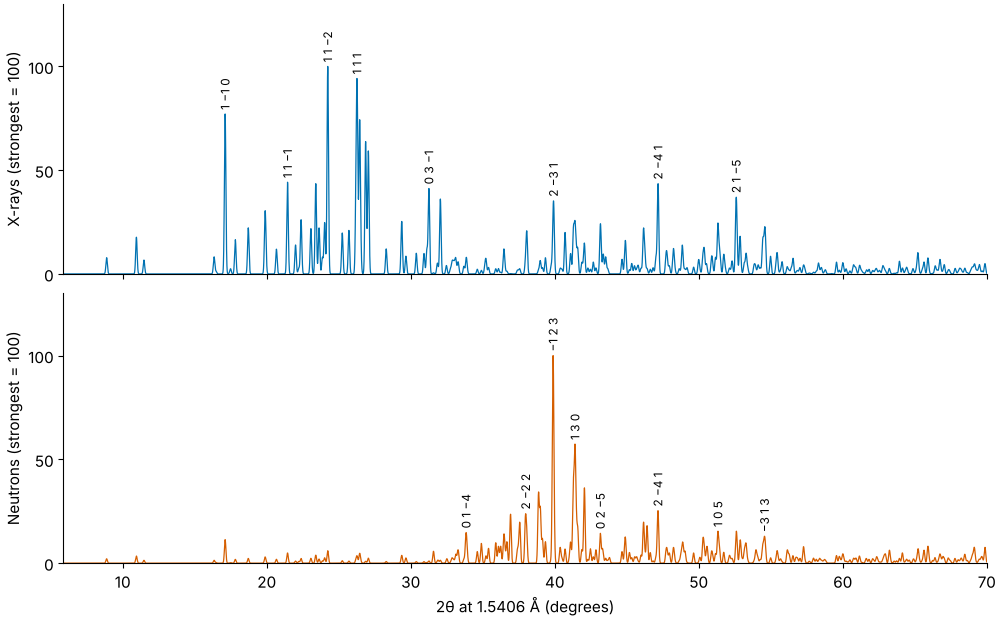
The calculated powder pattern of S4, for X-rays (top) and neutrons (bottom). Lines are given a full width of 0.12°, and some strong peaks are labelled, in the conventional cell of S4, by the reflection that adds the most at their top.

### Polymorph S4

DFT's static cell, in P1, has a = 5.599, b = 8.780 and c = 10.616 Å, with α = 108.9°, β = 94.0° and γ = 104.5°. The thermal strain comes from the learned potential's phonons in twelve strained cells. To first order it is the elastic compliance times Σ E·γ/V, where E is a mode's energy with its zero-point part, γ its Grüneisen tensor and V the volume. At 300 K that gives 0.04%, 0.91% and 0.06% along a, b and c. The cell then has a = 5.602, b = 8.860 and c = 10.624 Å, with α = 108.6°, β = 93.8° and γ = 103.8°, which is 1.7% larger in volume. The fractional coordinates are left as DFT's.

#### Thermal motion

An atom of mass m has U = Σ E·e·e*/(m·ω²), averaged over the mesh's wave vectors and summed over the branches, where E is a mode's energy with its zero-point part and e the atom's part of its eigenvector. These come from the learned potential's harmonic phonons, on a mesh of 10×8×6. A finite mesh misses a little of the longest waves' motion. At 300 K the distinct sites have the following, in Å², with B = 8π²U for the mean.

| Element and Wyckoff letter | x | y | z | Least U | Middle | Greatest | Mean U | B |
| --- | --- | --- | --- | --- | --- | --- | --- | --- |
| F a | 0.7286 | 0.3903 | 0.8655 | 0.0142 | 0.0417 | 0.0895 | 0.0484 | 3.83 |
| F a | 0.5544 | 0.6671 | 0.6013 | 0.0097 | 0.0303 | 0.0416 | 0.0272 | 2.15 |
| F a | 0.1269 | 0.6864 | 0.1725 | 0.0141 | 0.0294 | 0.0412 | 0.0282 | 2.23 |
| F a | 0.1076 | 0.9781 | 0.3332 | 0.0125 | 0.0224 | 0.0372 | 0.0240 | 1.90 |
| F a | 0.2772 | 0.9109 | 0.7432 | 0.0128 | 0.0241 | 0.0363 | 0.0244 | 1.93 |
| F a | 0.2770 | 0.2189 | 0.8874 | 0.0110 | 0.0274 | 0.0277 | 0.0221 | 1.74 |
| F a | 0.7179 | 0.3866 | 0.1431 | 0.0109 | 0.0245 | 0.0325 | 0.0226 | 1.79 |
| F a | 0.9219 | 0.9010 | 0.5548 | 0.0108 | 0.0227 | 0.0417 | 0.0251 | 1.98 |
| F a | 0.5723 | 0.0600 | 0.0048 | 0.0114 | 0.0284 | 0.0346 | 0.0248 | 1.96 |
| F a | 0.9018 | 0.2759 | 0.3405 | 0.0107 | 0.0254 | 0.0464 | 0.0275 | 2.17 |
| F a | 0.4652 | 0.8464 | 0.4546 | 0.0159 | 0.0364 | 0.0479 | 0.0334 | 2.64 |
| F a | 0.8888 | 0.6567 | 0.7980 | 0.0124 | 0.0242 | 0.0340 | 0.0235 | 1.86 |
| F a | 0.7093 | 0.7272 | 0.2736 | 0.0103 | 0.0164 | 0.0298 | 0.0188 | 1.49 |
| F a | 0.7306 | 0.9754 | 0.1837 | 0.0103 | 0.0359 | 0.0483 | 0.0315 | 2.48 |
| F a | 0.9402 | 0.2161 | 0.6969 | 0.0114 | 0.0218 | 0.0824 | 0.0385 | 3.04 |
| F a | 0.4478 | 0.1891 | 0.2468 | 0.0121 | 0.0235 | 0.0384 | 0.0246 | 1.95 |
| F a | 0.2014 | 0.5384 | 0.9000 | 0.0102 | 0.0218 | 0.0409 | 0.0243 | 1.92 |
| F a | 0.3843 | 0.5157 | 0.3475 | 0.0111 | 0.0173 | 0.0404 | 0.0229 | 1.81 |
| F a | 0.6816 | 0.6791 | 0.0328 | 0.0114 | 0.0179 | 0.0278 | 0.0190 | 1.50 |
| F a | 0.0398 | 0.2253 | 0.1122 | 0.0121 | 0.0227 | 0.0522 | 0.0290 | 2.29 |
| F a | 0.6992 | 0.3775 | 0.6010 | 0.0103 | 0.0230 | 0.0466 | 0.0267 | 2.10 |
| F a | 0.3215 | 0.1410 | 0.6280 | 0.0132 | 0.0228 | 0.0526 | 0.0295 | 2.33 |
| F a | 0.0896 | 0.8934 | 0.0520 | 0.0124 | 0.0245 | 0.0632 | 0.0334 | 2.63 |
| F a | 0.8593 | 0.5924 | 0.4306 | 0.0150 | 0.0325 | 0.0538 | 0.0338 | 2.67 |
| F a | 0.1772 | 0.4841 | 0.6590 | 0.0140 | 0.0240 | 0.0356 | 0.0245 | 1.94 |
| F a | 0.8562 | 0.9831 | 0.8000 | 0.0146 | 0.0227 | 0.0398 | 0.0257 | 2.03 |
| V a | 0.9189 | 0.4447 | 0.7564 | 0.0100 | 0.0117 | 0.0155 | 0.0124 | 0.98 |
| V a | 0.1157 | 0.0604 | 0.7269 | 0.0094 | 0.0109 | 0.0158 | 0.0120 | 0.95 |
| V a | 0.9423 | 0.8302 | 0.1736 | 0.0101 | 0.0114 | 0.0158 | 0.0124 | 0.98 |
| V a | 0.7339 | 0.1943 | 0.1692 | 0.0091 | 0.0109 | 0.0140 | 0.0113 | 0.89 |
| V a | 0.6448 | 0.7099 | 0.4513 | 0.0083 | 0.0101 | 0.0176 | 0.0120 | 0.95 |
| Sr a | 0.5127 | 0.7655 | 0.8410 | 0.0104 | 0.0147 | 0.0213 | 0.0155 | 1.22 |
| Sr a | 0.3027 | 0.2937 | 0.4582 | 0.0101 | 0.0145 | 0.0231 | 0.0159 | 1.26 |
| Sr a | 0.3434 | 0.4687 | 0.0955 | 0.0112 | 0.0121 | 0.0183 | 0.0138 | 1.09 |

| T (K) | Mean U of F | Mean U of V | Mean U of Sr |
| --- | --- | --- | --- |
| 0 | 0.0052 | 0.0018 | 0.0021 |
| 100 | 0.0106 | 0.0045 | 0.0054 |
| 200 | 0.0188 | 0.0082 | 0.0102 |
| 300 | 0.0274 | 0.0120 | 0.0151 |
| 400 | 0.0362 | 0.0159 | 0.0200 |
| 600 | 0.0539 | 0.0237 | 0.0299 |
| 900 | 0.0805 | 0.0355 | 0.0448 |

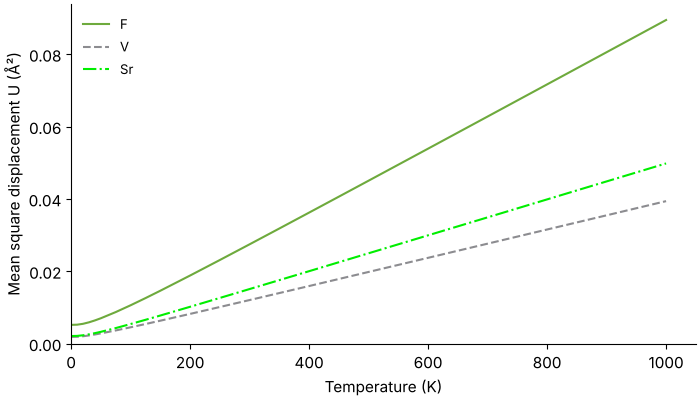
The harmonic mean square displacement along one direction in S4, averaged over directions and over each element's atoms. What remains at 0 K is zero-point motion.

#### The strongest X-ray line, worked through

For 1 1 −2, d = 3.6693 Å, so 2θ = 24.24° and sin θ/λ = 0.1363 per Å. Each element's sum is over its atoms in the calculated cell of 34, and holds their phases and thermal factors.

| Element | f (electrons) | Sum, real part | Imaginary part |
| --- | --- | --- | --- |
| F | 7.78 | −0.171 | 0.034 |
| V | 19.14 | −2.233 | −1.543 |
| Sr | 32.76 | −1.926 | −2.110 |

Adding f times each sum gives |F| = 145.5 electrons. The line's strength is |F|² times the number of equivalent reflections, 2, times the Lorentz and polarisation factor (1 + cos²2θ)/(sin²θ·cos θ) = 42.5. Neutrons have the same form without the factor 1 + cos²2θ.

#### Lines

From 2θ = 3.1° to 70°, 339 distinct reflections reach 1% of the strongest for X-rays or for neutrons. These are the 150 strongest. Reflections that overlap are listed apart.

| h k l | d (Å) | 2θ (°) | Equivalents | X-ray F (electrons) | X-ray strength (strongest = 100) | Neutron F (fm) | Neutron strength (strongest = 100) |
| --- | --- | --- | --- | --- | --- | --- | --- |
| 0 0 1 | 9.9476 | 8.88 | 2 | 14.6 | 7.8 | 4.3 | 2.6 |
| 0 1 0 | 8.0741 | 10.95 | 2 | 27.1 | 17.7 | 6.8 | 4.3 |
| 0 1 −1 | 7.7058 | 11.47 | 2 | 17.5 | 6.7 | 4.5 | 1.7 |
| 0 1 1 | 5.4193 | 16.34 | 2 | 27.7 | 8.2 | 6.4 | 1.7 |
| 1 −1 0 | 5.1779 | 17.11 | 2 | 89.0 | 77.1 | 19.2 | 14.2 |
| 0 0 2 | 4.9738 | 17.82 | 2 | 42.9 | 16.5 | 8.0 | 2.3 |
| 1 −1 1 | 4.7368 | 18.72 | 2 | 52.4 | 22.2 | 9.4 | 2.8 |
| −1 1 1 | 4.4614 | 19.88 | 2 | 60.6 | 26.2 | 10.8 | 3.4 |
| 1 0 1 | 4.4506 | 19.93 | 2 | 29.8 | 6.3 | 4.5 | 0.6 |
| 0 2 −1 | 4.2932 | 20.67 | 2 | 42.6 | 11.9 | 9.3 | 2.3 |
| 1 1 −1 | 4.1405 | 21.44 | 2 | 85.1 | 44.2 | 15.7 | 6.1 |
| 0 2 0 | 4.0370 | 22.00 | 2 | 49.1 | 13.9 | 7.3 | 1.2 |
| 1 0 −2 | 3.9686 | 22.38 | 2 | 68.4 | 26.1 | 11.1 | 2.8 |
| 0 2 −2 | 3.8529 | 23.07 | 2 | 64.5 | 21.8 | 11.6 | 2.9 |
| 1 −2 1 | 3.7978 | 23.40 | 2 | 92.5 | 43.5 | 15.2 | 4.8 |
| 1 −2 0 | 3.7617 | 23.63 | 2 | 66.7 | 22.2 | 11.0 | 2.5 |
| 1 −1 2 | 3.7255 | 23.87 | 2 | 40.0 | 7.8 | 8.3 | 1.4 |
| 0 1 2 | 3.7019 | 24.02 | 2 | 71.6 | 24.7 | 12.7 | 3.2 |
| 1 1 −2 | 3.6693 | 24.24 | 2 | 145.5 | 100.0 | 19.6 | 7.5 |
| 0 1 −3 | 3.5250 | 25.24 | 2 | 67.4 | 19.7 | 9.0 | 1.5 |
| −1 1 2 | 3.4629 | 25.71 | 2 | 70.9 | 21.0 | 8.4 | 1.2 |
| 1 0 2 | 3.3987 | 26.20 | 2 | 92.5 | 34.3 | 11.2 | 2.1 |
| 1 1 1 | 3.3888 | 26.28 | 2 | 143.0 | 81.5 | 14.7 | 3.6 |
| 1 −2 2 | 3.3670 | 26.45 | 2 | 133.7 | 70.3 | 18.2 | 5.5 |
| 0 2 1 | 3.3582 | 26.52 | 2 | 49.3 | 9.5 | 8.2 | 1.1 |
| 0 0 3 | 3.3159 | 26.87 | 2 | 129.4 | 63.7 | 8.3 | 1.1 |
| −1 2 1 | 3.2931 | 27.06 | 2 | 125.7 | 59.2 | 13.8 | 3.0 |
| 0 2 −3 | 3.1515 | 28.30 | 2 | 59.5 | 12.1 | 8.1 | 1.0 |
| 1 0 −3 | 3.0393 | 29.36 | 2 | 62.8 | 12.4 | 11.7 | 1.8 |
| 1 2 −1 | 3.0373 | 29.38 | 2 | 65.2 | 13.4 | 14.7 | 2.9 |
| 1 1 −3 | 3.0092 | 29.66 | 2 | 52.7 | 8.6 | 15.3 | 3.1 |
| 1 2 −2 | 2.9395 | 30.38 | 2 | 58.4 | 10.0 | 8.4 | 0.9 |
| 1 −1 3 | 2.8898 | 30.92 | 2 | 59.0 | 9.8 | 8.5 | 0.9 |
| 1 2 0 | 2.8716 | 31.12 | 2 | 64.1 | 11.4 | 5.0 | 0.3 |
| 0 3 −1 | 2.8589 | 31.26 | 2 | 121.9 | 40.9 | 10.5 | 1.3 |
| 1 −3 1 | 2.8310 | 31.58 | 2 | 14.4 | 0.6 | 24.6 | 7.1 |
| 0 3 −2 | 2.8077 | 31.85 | 2 | 42.4 | 4.8 | 8.3 | 0.8 |
| 2 −1 0 | 2.7899 | 32.06 | 2 | 117.6 | 36.1 | 12.3 | 1.7 |
| 2 0 −1 | 2.7017 | 33.13 | 2 | 44.5 | 4.8 | 21.6 | 5.0 |
| 0 3 0 | 2.6914 | 33.26 | 2 | 36.3 | 3.2 | 21.1 | 4.8 |
| 0 1 −4 | 2.6480 | 33.82 | 2 | 18.8 | 0.8 | 32.3 | 10.8 |
| 1 0 3 | 2.6457 | 33.85 | 2 | 51.6 | 6.2 | 23.1 | 5.5 |
| 1 2 −3 | 2.6418 | 33.91 | 2 | 28.3 | 1.8 | 24.3 | 6.1 |
| 2 −2 0 | 2.5889 | 34.62 | 2 | 32.1 | 2.3 | 26.4 | 6.9 |
| 0 3 −3 | 2.5686 | 34.90 | 2 | 28.2 | 1.7 | 34.8 | 11.8 |
| 2 0 −2 | 2.5336 | 35.40 | 2 | 38.5 | 3.1 | 30.5 | 8.9 |
| 2 0 1 | 2.4994 | 35.90 | 2 | 35.0 | 2.5 | 36.3 | 12.3 |
| 0 0 4 | 2.4869 | 36.09 | 2 | 35.9 | 2.6 | 32.9 | 10.0 |
| −2 1 2 | 2.4766 | 36.24 | 2 | 20.2 | 0.8 | 33.2 | 10.1 |
| −1 3 1 | 2.4628 | 36.45 | 2 | 44.3 | 3.9 | 28.0 | 7.1 |
| −2 2 1 | 2.4620 | 36.46 | 2 | 59.2 | 6.9 | 28.3 | 7.3 |
| 1 −3 3 | 2.4579 | 36.53 | 2 | 39.2 | 3.0 | 27.9 | 7.0 |
| 1 1 −4 | 2.4485 | 36.67 | 2 | 26.1 | 1.3 | 37.8 | 12.8 |
| 2 1 −1 | 2.4322 | 36.93 | 2 | 8.9 | 0.2 | 57.7 | 29.4 |
| 1 0 −4 | 2.4027 | 37.40 | 2 | 28.5 | 1.5 | 27.9 | 6.7 |
| 0 3 1 | 2.3975 | 37.48 | 2 | 24.2 | 1.1 | 26.0 | 5.8 |
| 2 −1 2 | 2.3921 | 37.57 | 2 | 34.9 | 2.2 | 52.0 | 23.2 |
| 2 −2 2 | 2.3684 | 37.96 | 2 | 52.1 | 4.9 | 54.5 | 25.0 |
| 2 1 0 | 2.3631 | 38.05 | 2 | 80.8 | 11.7 | 42.7 | 15.2 |
| 2 1 −2 | 2.3622 | 38.06 | 2 | 68.3 | 8.4 | 13.9 | 1.6 |
| 1 −2 4 | 2.3150 | 38.87 | 2 | 31.4 | 1.7 | 71.2 | 40.8 |
| 1 −1 4 | 2.3085 | 38.98 | 2 | 53.0 | 4.8 | 44.0 | 15.5 |
| 1 3 −2 | 2.3071 | 39.01 | 2 | 31.7 | 1.7 | 46.3 | 17.1 |
| 1 3 −1 | 2.2994 | 39.15 | 2 | 41.8 | 2.9 | 42.2 | 14.2 |
| 1 2 −4 | 2.2879 | 39.35 | 2 | 68.4 | 7.8 | 40.4 | 12.9 |
| −1 2 3 | 2.2591 | 39.87 | 2 | 89.7 | 13.0 | 114.1 | 100.0 |
| 2 −3 1 | 2.2563 | 39.92 | 2 | 96.0 | 14.9 | 60.7 | 28.3 |
| 0 3 −4 | 2.2559 | 39.93 | 2 | 84.5 | 11.5 | 31.8 | 7.8 |
| 2 −3 0 | 2.2328 | 40.36 | 2 | 29.9 | 1.4 | 30.0 | 6.8 |
| 0 2 3 | 2.2144 | 40.71 | 2 | 113.8 | 20.0 | 33.8 | 8.5 |
| 1 2 2 | 2.1945 | 41.10 | 2 | 80.4 | 9.8 | 40.7 | 12.1 |
| 2 1 1 | 2.1857 | 41.27 | 2 | 54.3 | 4.4 | 51.2 | 18.9 |
| 2 1 −3 | 2.1843 | 41.30 | 2 | 104.7 | 16.4 | 61.6 | 27.4 |
| 1 3 0 | 2.1790 | 41.40 | 2 | 81.2 | 9.8 | 90.1 | 58.4 |
| −2 1 3 | 2.1789 | 41.41 | 2 | 72.5 | 7.8 | 18.3 | 2.4 |
| 0 1 4 | 2.1747 | 41.49 | 2 | 77.9 | 9.0 | 53.6 | 20.6 |
| 2 −3 2 | 2.1695 | 41.59 | 2 | 83.0 | 10.1 | 47.2 | 15.8 |
| −1 3 2 | 2.1555 | 41.88 | 2 | 60.0 | 5.2 | 33.4 | 7.9 |
| 0 4 −2 | 2.1466 | 42.06 | 2 | 99.1 | 14.1 | 80.0 | 44.8 |
| 0 4 −1 | 2.1266 | 42.47 | 2 | 40.2 | 2.3 | 35.4 | 8.6 |
| 2 −2 3 | 2.1170 | 42.68 | 2 | 64.1 | 5.7 | 23.6 | 3.8 |
| −2 3 1 | 2.1083 | 42.86 | 2 | 42.1 | 2.4 | 28.2 | 5.4 |
| 0 2 −5 | 2.0945 | 43.16 | 2 | 92.9 | 11.7 | 43.8 | 12.8 |
| 2 −1 3 | 2.0932 | 43.18 | 2 | 99.3 | 13.3 | 28.5 | 5.4 |
| 1 −4 0 | 2.0877 | 43.30 | 2 | 31.5 | 1.3 | 32.9 | 7.2 |
| 0 3 2 | 2.0847 | 43.37 | 2 | 81.6 | 8.9 | 20.1 | 2.7 |
| 2 2 −1 | 2.0772 | 43.53 | 2 | 78.3 | 8.1 | 21.0 | 2.9 |
| 1 1 −5 | 2.0270 | 44.67 | 2 | 75.0 | 7.0 | 33.2 | 6.9 |
| 0 4 0 | 2.0185 | 44.87 | 2 | 75.1 | 7.0 | 38.7 | 9.3 |
| 1 3 −4 | 2.0163 | 44.92 | 2 | 95.3 | 11.2 | 37.2 | 8.6 |
| 2 −3 3 | 2.0051 | 45.18 | 2 | 40.8 | 2.0 | 32.2 | 6.4 |
| 2 2 0 | 1.9984 | 45.34 | 2 | 64.5 | 5.0 | 23.0 | 3.2 |
| −2 2 3 | 1.9720 | 45.99 | 2 | 47.3 | 2.6 | 28.1 | 4.7 |
| 1 2 −5 | 1.9649 | 46.16 | 2 | 130.3 | 19.8 | 62.6 | 23.3 |
| 2 1 −4 | 1.9604 | 46.27 | 2 | 66.1 | 5.1 | 24.0 | 3.4 |
| 0 3 −5 | 1.9550 | 46.41 | 2 | 47.0 | 2.5 | 61.6 | 22.4 |
| 2 0 3 | 1.9462 | 46.63 | 2 | 44.6 | 2.3 | 32.9 | 6.3 |
| −1 4 1 | 1.9310 | 47.02 | 2 | 81.7 | 7.5 | 23.0 | 3.1 |
| −2 3 2 | 1.9260 | 47.15 | 2 | 82.7 | 7.6 | 40.8 | 9.5 |
| 2 −4 1 | 1.9249 | 47.18 | 2 | 176.2 | 34.4 | 58.4 | 19.6 |
| 1 −1 5 | 1.9043 | 47.72 | 2 | 80.0 | 6.9 | 31.3 | 5.5 |
| 1 −4 4 | 1.9016 | 47.79 | 2 | 82.4 | 7.3 | 33.4 | 6.2 |
| −2 1 4 | 1.8951 | 47.97 | 2 | 44.4 | 2.1 | 28.9 | 4.7 |
| 1 2 3 | 1.8859 | 48.21 | 2 | 82.2 | 7.1 | 30.9 | 5.3 |
| 1 1 4 | 1.8838 | 48.27 | 2 | 82.2 | 7.1 | 32.2 | 5.7 |
| 1 −3 5 | 1.8662 | 48.76 | 2 | 30.2 | 0.9 | 29.5 | 4.7 |
| 2 −2 4 | 1.8627 | 48.85 | 2 | 112.9 | 13.0 | 37.7 | 7.7 |
| 3 −1 0 | 1.8606 | 48.91 | 2 | 34.6 | 1.2 | 36.4 | 7.1 |
| −3 1 1 | 1.8561 | 49.04 | 2 | 17.7 | 0.3 | 32.6 | 5.7 |
| 3 −2 0 | 1.8351 | 49.64 | 2 | 49.0 | 2.4 | 31.9 | 5.3 |
| 1 4 −3 | 1.8226 | 50.00 | 2 | 71.0 | 4.9 | 7.2 | 0.3 |
| −1 1 5 | 1.8133 | 50.28 | 2 | 72.1 | 5.0 | 5.9 | 0.2 |
| 3 0 −1 | 1.8128 | 50.29 | 2 | 50.6 | 2.4 | 49.6 | 12.6 |
| 1 3 −5 | 1.8097 | 50.38 | 2 | 92.6 | 8.2 | 26.4 | 3.6 |
| 3 −1 1 | 1.8028 | 50.59 | 2 | 21.0 | 0.4 | 38.3 | 7.5 |
| 0 1 5 | 1.7932 | 50.88 | 2 | 81.1 | 6.1 | 34.2 | 5.9 |
| 1 3 2 | 1.7840 | 51.16 | 2 | 92.3 | 7.9 | 33.4 | 5.6 |
| 1 0 5 | 1.7787 | 51.33 | 2 | 155.4 | 22.1 | 58.3 | 16.9 |
| 3 0 −2 | 1.7753 | 51.43 | 2 | 103.1 | 9.7 | 41.9 | 8.7 |
| 1 −5 2 | 1.7657 | 51.73 | 2 | 100.4 | 9.1 | 36.4 | 6.5 |
| 2 1 3 | 1.7396 | 52.57 | 2 | 119.6 | 12.4 | 29.2 | 4.1 |
| 1 4 0 | 1.7391 | 52.58 | 2 | 76.9 | 5.1 | 7.8 | 0.3 |
| 2 1 −5 | 1.7381 | 52.61 | 2 | 145.7 | 18.3 | 54.2 | 14.0 |
| 1 4 −4 | 1.7366 | 52.66 | 2 | 76.5 | 5.0 | 21.6 | 2.2 |
| 1 −5 3 | 1.7302 | 52.87 | 2 | 118.7 | 12.0 | 42.0 | 8.4 |
| −2 3 3 | 1.7294 | 52.90 | 2 | 59.5 | 3.0 | 33.0 | 5.2 |
| 0 5 −2 | 1.7204 | 53.20 | 2 | 5.8 | 0.0 | 34.1 | 5.5 |
| 3 0 1 | 1.7178 | 53.29 | 2 | 100.4 | 8.5 | 46.2 | 10.0 |
| 2 3 0 | 1.6846 | 54.42 | 2 | 95.7 | 7.3 | 41.0 | 7.6 |
| 2 −4 4 | 1.6835 | 54.46 | 2 | 105.6 | 8.9 | 22.6 | 2.3 |
| −3 1 3 | 1.6814 | 54.53 | 2 | 92.7 | 6.8 | 43.4 | 8.5 |
| −3 3 1 | 1.6800 | 54.58 | 2 | 111.6 | 9.9 | 35.3 | 5.6 |
| 1 −5 0 | 1.6787 | 54.63 | 2 | 113.5 | 10.2 | 35.3 | 5.6 |
| 3 −3 2 | 1.6688 | 54.98 | 2 | 100.4 | 7.9 | 21.3 | 2.0 |
| 3 1 0 | 1.6557 | 55.45 | 2 | 80.0 | 4.9 | 23.3 | 2.4 |
| −2 4 2 | 1.6465 | 55.79 | 2 | 87.2 | 5.7 | 12.7 | 0.7 |
| 1 2 4 | 1.6333 | 56.28 | 2 | 44.4 | 1.5 | 33.3 | 4.8 |
| 1 −3 6 | 1.6260 | 56.56 | 2 | 77.0 | 4.3 | 9.6 | 0.4 |
| 1 1 5 | 1.6073 | 57.27 | 2 | 66.7 | 3.2 | 44.9 | 8.4 |
| −3 1 4 | 1.5509 | 59.56 | 2 | 93.4 | 5.7 | 34.0 | 4.5 |
| 1 −6 2 | 1.4750 | 62.97 | 2 | 44.7 | 1.2 | 35.0 | 4.4 |
| 3 −3 4 | 1.4691 | 63.25 | 2 | 42.5 | 1.0 | 36.0 | 4.6 |
| 3 2 −4 | 1.4550 | 63.93 | 2 | 104.8 | 6.1 | 28.4 | 2.8 |
| 1 −6 1 | 1.4507 | 64.15 | 2 | 71.7 | 2.8 | 37.3 | 4.9 |
| 3 −5 1 | 1.4291 | 65.23 | 2 | 71.8 | 2.8 | 38.4 | 5.1 |
| 1 −5 6 | 1.4211 | 65.64 | 2 | 71.4 | 2.7 | 35.6 | 4.3 |
| 1 3 4 | 1.4161 | 65.90 | 2 | 103.5 | 5.6 | 44.7 | 6.8 |
| 0 5 2 | 1.4003 | 66.75 | 2 | 92.8 | 4.4 | 30.7 | 3.1 |
| −4 2 2 | 1.3576 | 69.14 | 2 | 30.1 | 0.4 | 37.7 | 4.5 |
| 2 0 −7 | 1.3449 | 69.88 | 2 | 69.0 | 2.2 | 42.2 | 5.6 |

### Limits

As a test, six supercells were drawn from the harmonic phonons' own distribution of displacements, with zero-point motion. This is the rms force that the harmonic constants miss in them, as a share of the whole, at the first of 100, 300 and 600 K where it passes 40%. The test's supercell is smaller than the phonons', and has harmonic constants of its own. A large share need not shift an element's mean frequency much.

| T (K) | All atoms of S4 | F | V | Sr |
| --- | --- | --- | --- | --- |
| 300 | 37% | 40% | 30% | 40% |
| 600 | 55% | 60% | 40% | 65% |

Texture, absorption, anomalous scattering and diffuse scattering are left out. The neutron pattern is the nuclei's alone, with no magnetic lines. In S4 55% of the rms force at 600 K isn't harmonic, so its values at that temperature and above are rough. For Sr in S4 40% of the rms force isn't harmonic at 300 K, so that element's motion is rough from there. No separate long-range electric term is added to the phonons, so the splitting of longitudinal from transverse optical modes is missing at Γ and rough near it.

Relaxed in the learned potential, S4 has the same structure as S33 and S42, with no atom over 0.01 Å from its counterpart. So the thermal motion and expansion here are that one structure's, and can't tell those polymorphs apart.

## Local structure and the atoms' vibrations of polymorph S4

The phonons here are calculated in the learned interatomic potential that was used for the structure search.

Total scattering and X-ray absorption fine structure see distances between atoms, blurred by vibration. Neighbours tend to move together, so the blur is less than their separate motions would give. For two atoms joined by the unit vector d, the mean square relative displacement is σ² = d·U₁·d + d·U₂·d − 2⟨(d·u₁)(d·u₂)⟩, where U is an atom's own mean square displacement and the last term is summed over all the phonons with their phases.

### Polymorph S4

The phonons are the learned potential's, from a supercell of 2720 atoms and a mesh of 10×8×6 wave vectors. Distances are those of its static structure, with no thermal expansion.

#### Near contacts

Each row is a set of contacts that symmetry makes equal, in the first shell of its two elements. Two elements are listed if their shortest distance is within 1.25 times the larger of their nearest-neighbour distances. A shell ends at the widest gap in their distances that begins within 1.35 times the shortest. σ² is in Å². The last column is the share of the two atoms' separate motion at 300 K that their moving together removes.

| Pair | Length (Å) | In the primitive cell | σ² at 20 K | σ² at 100 K | σ² at 200 K | σ² at 300 K | σ² at 450 K | σ² at 600 K | Correlation |
| --- | --- | --- | --- | --- | --- | --- | --- | --- | --- |
| V–F | 1.716 | 1 | 0.0016 | 0.0017 | 0.0017 | 0.0018 | 0.0021 | 0.0024 | 94% |
| V–F | 1.722 | 1 | 0.0018 | 0.0019 | 0.0020 | 0.0023 | 0.0027 | 0.0033 | 90% |
| V–F | 1.730 | 1 | 0.0017 | 0.0017 | 0.0017 | 0.0018 | 0.0020 | 0.0024 | 94% |
| V–F | 1.737 | 1 | 0.0017 | 0.0017 | 0.0017 | 0.0018 | 0.0021 | 0.0025 | 94% |
| V–F | 1.770 | 1 | 0.0019 | 0.0019 | 0.0020 | 0.0022 | 0.0026 | 0.0031 | 92% |
| V–F | 1.773 | 1 | 0.0019 | 0.0019 | 0.0020 | 0.0022 | 0.0026 | 0.0032 | 91% |
| V–F | 1.775 | 1 | 0.0021 | 0.0022 | 0.0024 | 0.0027 | 0.0034 | 0.0042 | 88% |
| V–F | 1.777 | 1 | 0.0019 | 0.0019 | 0.0020 | 0.0022 | 0.0027 | 0.0032 | 92% |
| V–F | 1.798 | 1 | 0.0020 | 0.0021 | 0.0022 | 0.0024 | 0.0030 | 0.0036 | 90% |
| V–F | 1.804 | 1 | 0.0019 | 0.0019 | 0.0020 | 0.0022 | 0.0026 | 0.0032 | 90% |
| V–F | 1.805 | 1 | 0.0020 | 0.0020 | 0.0020 | 0.0022 | 0.0027 | 0.0032 | 89% |
| V–F | 1.810 | 1 | 0.0020 | 0.0020 | 0.0021 | 0.0022 | 0.0027 | 0.0032 | 91% |
| V–F | 1.812 | 1 | 0.0020 | 0.0020 | 0.0021 | 0.0023 | 0.0028 | 0.0034 | 91% |
| V–F | 1.815 | 1 | 0.0020 | 0.0020 | 0.0021 | 0.0023 | 0.0027 | 0.0033 | 92% |
| V–F | 1.816 | 1 | 0.0020 | 0.0020 | 0.0021 | 0.0023 | 0.0028 | 0.0033 | 90% |
| V–F | 1.823 | 1 | 0.0020 | 0.0021 | 0.0022 | 0.0025 | 0.0031 | 0.0038 | 87% |
| V–F | 1.843 | 1 | 0.0021 | 0.0021 | 0.0022 | 0.0025 | 0.0030 | 0.0037 | 90% |
| V–F | 1.844 | 1 | 0.0021 | 0.0021 | 0.0022 | 0.0025 | 0.0031 | 0.0037 | 90% |
| V–F | 1.853 | 1 | 0.0023 | 0.0024 | 0.0027 | 0.0032 | 0.0041 | 0.0051 | 89% |
| V–F | 1.878 | 1 | 0.0023 | 0.0024 | 0.0025 | 0.0029 | 0.0037 | 0.0045 | 87% |
| V–F | 1.897 | 1 | 0.0027 | 0.0028 | 0.0032 | 0.0039 | 0.0052 | 0.0065 | 85% |
| V–F | 1.913 | 1 | 0.0024 | 0.0025 | 0.0028 | 0.0033 | 0.0042 | 0.0052 | 89% |
| V–F | 1.922 | 1 | 0.0025 | 0.0026 | 0.0029 | 0.0034 | 0.0044 | 0.0055 | 84% |
| V–F | 1.925 | 1 | 0.0025 | 0.0026 | 0.0029 | 0.0035 | 0.0045 | 0.0057 | 85% |
| V–F | 1.937 | 1 | 0.0026 | 0.0027 | 0.0031 | 0.0038 | 0.0050 | 0.0063 | 85% |
| V–F | 1.943 | 1 | 0.0026 | 0.0027 | 0.0031 | 0.0037 | 0.0049 | 0.0062 | 82% |
| V–F | 1.950 | 1 | 0.0026 | 0.0027 | 0.0031 | 0.0038 | 0.0050 | 0.0063 | 85% |
| V–F | 1.960 | 1 | 0.0029 | 0.0031 | 0.0038 | 0.0048 | 0.0064 | 0.0082 | 81% |
| V–F | 1.969 | 1 | 0.0027 | 0.0028 | 0.0032 | 0.0039 | 0.0052 | 0.0066 | 82% |
| V–F | 1.989 | 1 | 0.0029 | 0.0031 | 0.0038 | 0.0047 | 0.0064 | 0.0082 | 76% |
| Sr–F | 2.396 | 1 | 0.0032 | 0.0038 | 0.0052 | 0.0069 | 0.0098 | 0.0127 | 69% |
| Sr–F | 2.414 | 1 | 0.0036 | 0.0042 | 0.0058 | 0.0079 | 0.0111 | 0.0145 | 72% |
| Sr–F | 2.432 | 1 | 0.0036 | 0.0045 | 0.0066 | 0.0091 | 0.0130 | 0.0170 | 66% |
| Sr–F | 2.436 | 1 | 0.0037 | 0.0043 | 0.0060 | 0.0081 | 0.0115 | 0.0150 | 69% |
| Sr–F | 2.441 | 1 | 0.0038 | 0.0044 | 0.0062 | 0.0084 | 0.0119 | 0.0156 | 75% |
| Sr–F | 2.445 | 1 | 0.0039 | 0.0045 | 0.0064 | 0.0087 | 0.0124 | 0.0162 | 71% |
| Sr–F | 2.449 | 1 | 0.0035 | 0.0044 | 0.0064 | 0.0087 | 0.0124 | 0.0162 | 67% |
| Sr–F | 2.457 | 1 | 0.0035 | 0.0044 | 0.0064 | 0.0087 | 0.0125 | 0.0163 | 71% |
| Sr–F | 2.481 | 1 | 0.0040 | 0.0047 | 0.0068 | 0.0092 | 0.0132 | 0.0172 | 64% |
| Sr–F | 2.483 | 1 | 0.0038 | 0.0048 | 0.0072 | 0.0099 | 0.0142 | 0.0186 | 62% |
| Sr–F | 2.510 | 1 | 0.0040 | 0.0053 | 0.0083 | 0.0115 | 0.0166 | 0.0219 | 67% |
| Sr–F | 2.531 | 1 | 0.0043 | 0.0055 | 0.0084 | 0.0117 | 0.0170 | 0.0223 | 62% |
| Sr–F | 2.534 | 1 | 0.0049 | 0.0064 | 0.0099 | 0.0139 | 0.0202 | 0.0266 | 65% |
| Sr–F | 2.534 | 1 | 0.0047 | 0.0060 | 0.0092 | 0.0128 | 0.0186 | 0.0245 | 61% |
| Sr–F | 2.560 | 1 | 0.0050 | 0.0065 | 0.0101 | 0.0142 | 0.0206 | 0.0271 | 64% |
| Sr–F | 2.560 | 1 | 0.0047 | 0.0060 | 0.0090 | 0.0125 | 0.0181 | 0.0238 | 58% |
| Sr–F | 2.566 | 1 | 0.0053 | 0.0079 | 0.0130 | 0.0186 | 0.0272 | 0.0360 | 52% |
| Sr–F | 2.566 | 1 | 0.0053 | 0.0072 | 0.0112 | 0.0159 | 0.0231 | 0.0305 | 66% |
| Sr–F | 2.568 | 1 | 0.0050 | 0.0066 | 0.0102 | 0.0143 | 0.0208 | 0.0274 | 44% |
| Sr–F | 2.579 | 1 | 0.0050 | 0.0071 | 0.0114 | 0.0162 | 0.0236 | 0.0312 | 57% |
| Sr–F | 2.581 | 1 | 0.0050 | 0.0064 | 0.0098 | 0.0138 | 0.0200 | 0.0263 | 58% |
| Sr–F | 2.710 | 1 | 0.0059 | 0.0085 | 0.0138 | 0.0197 | 0.0288 | 0.0381 | 32% |
| Sr–F | 2.785 | 1 | 0.0081 | 0.0149 | 0.0265 | 0.0388 | 0.0574 | 0.0763 | 8% |
| Sr–F | 3.045 | 1 | 0.0104 | 0.0232 | 0.0430 | 0.0634 | 0.0945 | 0.1256 | −16% |

Where a shell is narrow, a measurement sees its thermal σ² and the static variance of its lengths added together. By kind, and split at any gap of over 0.2 Å, these are:

| Pair | Contacts in the primitive cell | Mean length (Å) | Static variance (Å²) | Thermal σ² at 20 K (Å²) | At 300 K | Range of lengths (Å) | Range of σ² at 300 K |
| --- | --- | --- | --- | --- | --- | --- | --- |
| V–F | 30 | 1.844 | 0.0062 | 0.0022 | 0.0028 | 1.716 to 1.989 | 0.0018 to 0.0048 |
| Sr–F from 2.40 Å | 23 | 2.523 | 0.0082 | 0.0045 | 0.0130 | 2.396 to 2.785 | 0.0069 to 0.0388 |
| Sr–F from 3.04 Å | 1 | 3.045 | 0.0000 | 0.0104 | 0.0634 | 3.045 to 3.045 | 0.0634 to 0.0634 |

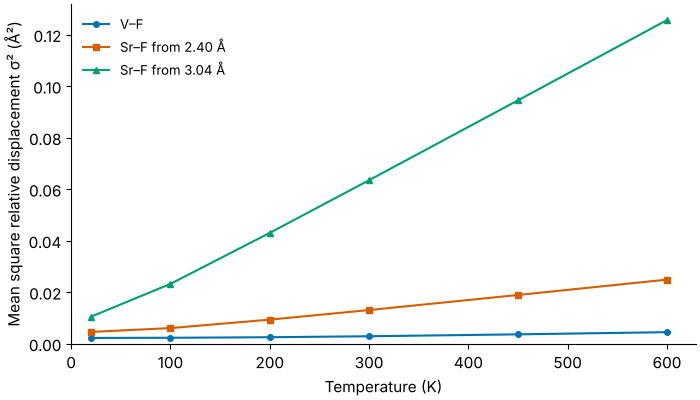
The mean σ² of each kind of near contact in S4. A stiff bond has a small value that rises slowly.

#### Pair distribution

Every pair within 13.5 Å adds a Gaussian of variance σ² at its distance. With ρᵢⱼ(r) the pairs of two elements per Å and per atom, each counted from both of its atoms, ρ the atoms per Å³ and w an element's weight, G(r) = Σ wᵢ·wⱼ·ρᵢⱼ(r)/(⟨w⟩²·r) − 4πr·ρ. Here ρ = 1/14.036. For X-rays w is taken as the atomic number, and for neutrons it is the natural element's scattering length in pymatgen's table. That length is negative for V, whose pairs with the other elements give negative peaks. At 300 K, in 1/Å²:

| r (Å) | X-rays | neutrons |
| --- | --- | --- |
| 1.20 | −1.07 | −1.07 |
| 1.30 | −1.16 | −1.16 |
| 1.40 | −1.25 | −1.25 |
| 1.50 | −1.34 | −1.34 |
| 1.60 | −1.40 | −1.43 |
| 1.70 | 0.25 | −1.67 |
| 1.80 | 3.00 | −1.99 |
| 1.90 | 1.21 | −1.94 |
| 2.00 | −0.49 | −1.90 |
| 2.10 | −1.75 | −1.88 |
| 2.20 | −1.85 | −1.84 |
| 2.30 | −1.07 | −0.83 |
| 2.40 | 1.07 | 2.35 |
| 2.50 | 2.43 | 5.53 |
| 2.60 | 1.71 | 5.68 |
| 2.70 | 0.17 | 3.46 |
| 2.80 | −0.94 | 1.45 |
| 2.90 | −1.50 | 0.34 |
| 3.00 | −1.80 | −0.31 |
| 3.10 | −1.99 | −0.75 |
| 3.20 | −2.08 | −1.04 |
| 3.30 | −2.05 | −1.18 |
| 3.40 | −1.81 | −1.06 |
| 3.50 | −1.22 | −0.68 |
| 3.60 | −0.33 | −0.62 |
| 3.70 | 1.00 | −0.24 |
| 3.80 | 1.53 | −0.43 |
| 3.90 | 1.56 | −1.07 |
| 4.00 | 2.21 | −1.12 |
| 4.10 | 2.62 | −0.93 |
| 4.20 | 2.05 | −0.69 |
| 4.30 | 0.73 | −0.46 |
| 4.40 | −0.09 | −0.31 |
| 4.50 | −0.16 | −0.14 |
| 4.60 | 0.05 | 0.14 |
| 4.70 | 0.21 | 0.50 |
| 4.80 | 0.30 | 0.89 |
| 4.90 | 0.22 | 1.17 |
| 5.00 | −0.07 | 1.27 |
| 5.10 | −0.39 | 1.16 |
| 5.20 | −0.56 | 0.91 |
| 5.30 | −0.56 | 0.63 |
| 5.40 | −0.39 | 0.39 |
| 5.50 | −0.02 | 0.26 |
| 5.60 | 0.28 | 0.22 |
| 5.70 | 0.46 | 0.15 |
| 5.80 | 0.45 | −0.08 |
| 5.90 | 0.09 | −0.44 |
| 6.00 | −0.45 | −0.73 |
| 6.10 | −0.81 | −0.84 |
| 6.20 | −0.91 | −0.88 |
| 6.30 | −0.85 | −0.84 |
| 6.40 | −0.78 | −0.70 |
| 6.50 | −0.79 | −0.53 |
| 6.60 | −0.76 | −0.40 |
| 6.70 | −0.64 | −0.35 |
| 6.80 | −0.46 | −0.33 |
| 6.90 | −0.16 | −0.20 |
| 7.00 | 0.30 | 0.12 |
| 7.10 | 0.74 | 0.49 |
| 7.20 | 1.08 | 0.78 |
| 7.30 | 1.27 | 0.91 |
| 7.40 | 1.24 | 0.87 |
| 7.50 | 1.13 | 0.80 |
| 7.60 | 0.99 | 0.76 |
| 7.70 | 0.70 | 0.67 |
| 7.80 | 0.25 | 0.47 |
| 7.90 | −0.16 | 0.18 |
| 8.00 | −0.40 | −0.16 |

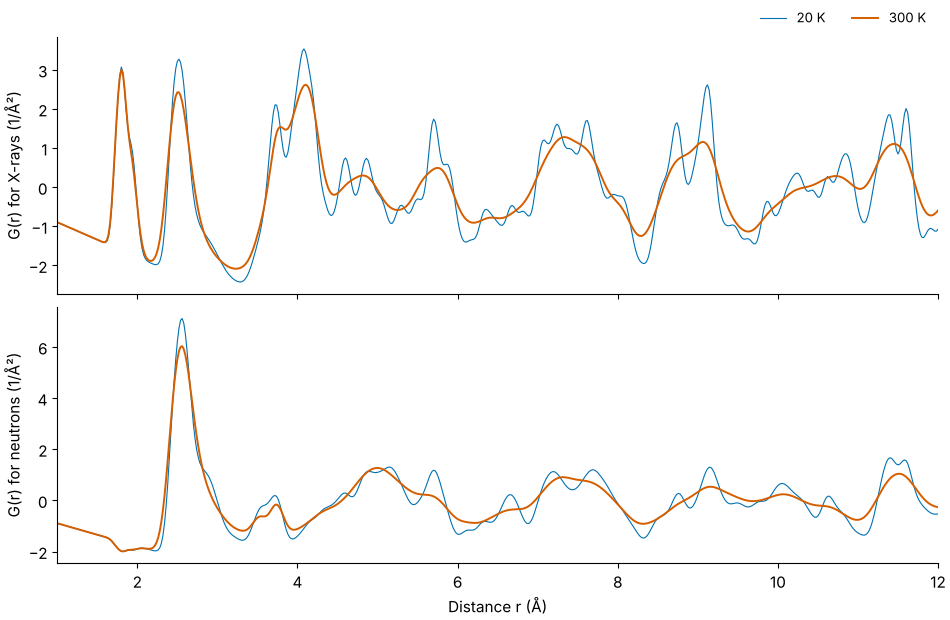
The reduced pair distribution function of S4 at 20 and 300 K, weighted for X-rays and for neutrons. The peaks' widths come from harmonic vibration alone, with no instrument's blur.

#### Kinetic energies and isotopes

An atom's kinetic energy K is half of its share of every mode's energy, and its mean force constant is its mass times its mean square angular frequency. K exceeds the classical 3kT/2 by an amount that, when hot, goes as the force constant over the mass, so among one element's sites the stiffest draws the heavy isotopes most. Modes too soft to count elsewhere are given their classical energy here. For a nominal isotope one unit heavier than the element's mean mass m, whether or not it has one, ln β = (K/kT − 3/2)/(m + 1), to first order in the mass. For the first site below at 300 K that is (49.326/25.852 − 1.5)/(19.00 + 1) = 20.40×10⁻³. Between two phases at equilibrium the difference of their 1000 ln β is the vibrational part of the fractionation, per thousand. In the heaviest elements the nucleus's size matters more.

| Element | Atoms | Nearest neighbour (Å) | K at 20 K (meV) | K at 300 K | K at 600 K | Force constant (N/m) | 1000 ln β at 300 K | At 600 K |
| --- | --- | --- | --- | --- | --- | --- | --- | --- |
| F | 1 | 1.716 | 28.874 | 49.326 | 83.442 | 185 | 20.40 | 5.69 |
| F | 1 | 1.823 | 28.653 | 47.836 | 82.442 | 151 | 17.52 | 4.73 |
| F | 1 | 1.815 | 27.053 | 47.186 | 82.091 | 141 | 16.26 | 4.39 |
| F | 1 | 1.775 | 28.089 | 47.406 | 82.204 | 144 | 16.69 | 4.50 |
| F | 1 | 1.810 | 27.145 | 47.248 | 82.134 | 142 | 16.38 | 4.43 |
| F | 1 | 1.805 | 28.209 | 47.636 | 82.343 | 149 | 17.13 | 4.63 |
| F | 1 | 1.804 | 28.996 | 48.021 | 82.551 | 155 | 17.88 | 4.83 |
| F | 1 | 1.925 | 30.179 | 48.184 | 82.575 | 155 | 18.19 | 4.85 |
| F | 1 | 1.773 | 28.903 | 48.123 | 82.624 | 158 | 18.08 | 4.90 |
| F | 1 | 1.798 | 29.349 | 48.021 | 82.519 | 154 | 17.88 | 4.80 |
| F | 1 | 1.730 | 28.190 | 48.882 | 83.171 | 176 | 19.54 | 5.43 |
| F | 1 | 1.812 | 28.764 | 47.777 | 82.404 | 150 | 17.41 | 4.69 |
| F | 1 | 1.960 | 29.733 | 47.536 | 82.190 | 143 | 16.94 | 4.48 |
| F | 1 | 1.913 | 31.187 | 48.657 | 82.821 | 162 | 19.11 | 5.09 |
| F | 1 | 1.937 | 30.436 | 48.290 | 82.622 | 156 | 18.40 | 4.90 |
| F | 1 | 1.844 | 27.926 | 47.216 | 82.071 | 140 | 16.32 | 4.37 |
| F | 1 | 1.922 | 27.744 | 46.552 | 81.647 | 126 | 15.04 | 3.96 |
| F | 1 | 1.878 | 28.737 | 47.043 | 81.923 | 134 | 15.99 | 4.22 |
| F | 1 | 1.897 | 27.457 | 46.257 | 81.493 | 121 | 14.47 | 3.81 |
| F | 1 | 1.843 | 27.767 | 47.188 | 82.052 | 139 | 16.27 | 4.35 |
| F | 1 | 1.816 | 28.048 | 47.621 | 82.328 | 148 | 17.10 | 4.62 |
| F | 1 | 1.770 | 29.042 | 48.195 | 82.671 | 159 | 18.21 | 4.95 |
| F | 1 | 1.722 | 28.533 | 48.509 | 82.910 | 167 | 18.82 | 5.18 |
| F | 1 | 1.737 | 28.815 | 48.994 | 83.210 | 177 | 19.76 | 5.47 |
| F | 1 | 1.853 | 27.749 | 46.886 | 81.861 | 133 | 15.68 | 4.16 |
| F | 1 | 1.777 | 28.401 | 47.870 | 82.483 | 153 | 17.59 | 4.77 |
| V | 1 | 1.716 | 35.549 | 52.010 | 84.815 | 608 | 9.85 | 2.70 |
| V | 1 | 1.770 | 35.555 | 51.796 | 84.665 | 594 | 9.69 | 2.65 |
| V | 1 | 1.722 | 34.799 | 51.419 | 84.453 | 576 | 9.41 | 2.57 |
| V | 1 | 1.773 | 35.602 | 51.922 | 84.732 | 599 | 9.79 | 2.67 |
| V | 1 | 1.730 | 34.833 | 51.742 | 84.706 | 600 | 9.65 | 2.66 |
| Sr | 1 | 2.432 | 11.467 | 40.166 | 78.261 | 99 | 0.61 | 0.15 |
| Sr | 1 | 2.396 | 11.519 | 40.241 | 78.301 | 104 | 0.64 | 0.16 |
| Sr | 1 | 2.441 | 12.369 | 40.375 | 78.367 | 113 | 0.70 | 0.18 |

### Limits

As a test, six supercells were drawn from the harmonic phonons' own distribution of displacements, with zero-point motion. This is the rms force that the harmonic constants miss in them, as a share of the whole, at the first of 100, 300 and 600 K where it passes 40%. The test's supercell is smaller than the phonons', and has harmonic constants of its own. A large share need not shift an element's mean frequency much.

| T (K) | All atoms of S4 | F | V | Sr |
| --- | --- | --- | --- | --- |
| 300 | 37% | 40% | 30% | 40% |
| 600 | 55% | 60% | 40% | 65% |

The motion is harmonic, so the peaks are symmetric. These values have no error bar of their own. The potential has no spins, so magnetic order, its heat capacity and its coupling to the lattice are left out. In S4 55% of the rms force at 600 K isn't harmonic, so its values at that temperature and above are rough. For Sr in S4 40% of the rms force isn't harmonic at 300 K, so that element's motion is rough from there. No separate long-range electric term is added to the phonons, so the splitting of longitudinal from transverse optical modes is missing at Γ and rough near it.

Relaxed in the learned potential, S4 has the same structure as S33 and S42, with no atom over 0.01 Å from its counterpart. So these values are that one structure's, and can't tell those polymorphs apart.
